# Simulated properties of NaB4SbF16, polymorph S17

The nominal charges in NaB4SbF16 are Na +1, B +3, Sb +3 and F -1. A structure search gave the polymorphs and their orderings their names. “The learned potential” is the interatomic potential of that search. These logs supplement a report on the compound, whose other calculations supply the inputs that aren't derived here.

S17, an ordered state, as relaxed in r²SCAN+rVV10 with no U, in fractional coordinates:
P1; a 5.232, b 6.601, c 8.897, α 102.4, β 98.1, γ 112.4
Na 0.458 0.977 0.338
B 0.169 0.247 0.595
B 0.726 0.564 0.308
B 0.915 0.025 0.063
B 0.843 0.391 0.960
Sb 0.253 0.828 0.746
F 0.738 0.242 0.810
F 0.168 0.045 0.145
F 0.970 0.731 0.311
F 0.880 0.657 0.608
F 0.408 0.839 0.564
F 0.898 0.168 0.505
F 0.976 0.274 0.065
F 0.693 0.954 0.133
F 0.842 0.902 0.905
F 0.070 0.590 0.975
F 0.717 0.364 0.313
F 0.358 0.232 0.507
F 0.165 0.119 0.710
F 0.497 0.604 0.303
F 0.269 0.479 0.693
F 0.634 0.418 0.027
Na has 8 F at 2.26–2.51 Å; B has 3 or 4 F at 1.31–1.58 Å; Sb has 4 F at 1.91–2.28 Å.
By those neighbours, no two Na share an anion; the B polyhedra share corners with one another and form isolated groups; no two Sb share an anion. All the bonds between cations and anions together form sheets.

A calculation below may use another cell or other axes, or relax the structure again.

## Thermal expansion and heat capacity of polymorph S17

The phonons here are calculated in the learned interatomic potential that was used for the structure search.

A harmonic crystal doesn't expand. A real one does because its frequencies change with strain, so that straining it can lower the phonons' free energy at the cost of some elastic energy. Two routes are taken. The first expands to first order about the static structure, which gives every direction. The second finds the least of the free energy over several volumes, which also gives the bulk modulus against temperature, but it keeps the static shape of the cell at each volume. Neither includes the change of frequency that the phonons' own amplitudes bring.

### Polymorph S17

The structure (P1, 22 atoms) was taken from DFT and relaxed again in the learned potential, since phonons need a structure at rest in the forces that are used. Its volume went from 12.220 to 12.738 Å³ per atom, a change of 4.2%, and the furthest that an atom moved within the cell was 0.135 Å. The conventional cell is then a = 5.278, b = 6.618 and c = 9.056 Å, with α = 101.7°, β = 97.8° and γ = 111.5°.

The force constants come from moving each of the 22 atoms of the primitive cell by ±0.02 Å along three axes, in a supercell of 2772 atoms. On a mesh of 12×10×6 wave vectors, which avoids Γ, the frequencies reach 45.05 THz and average 13.05 THz. As interpolated, the lowest is imaginary, at 0.16i THz, and the 0.00% of the modes that are imaginary or under 0.1 THz are left out of every sum.

The softest interpolated modes were calculated again in supercells that hold their wave vectors, which are given in the conventional cell's reciprocal axes.

| q | Atoms in the supercell | Lowest mode as interpolated (THz) | Calculated directly (THz) |
| --- | --- | --- | --- |
| (−1/17, 1/17, −1/17) | 374 | 0.20i | 0.23 |

The mesh's modes are spread as follows, per atom of the crystal. Each mode is divided among the elements by their shares of its kinetic energy.

| Frequency (THz) | All | B | F | Na | Sb |
| --- | --- | --- | --- | --- | --- |
| 0.00 to 1.50 | 0.1730 | 0.0103 | 0.1308 | 0.0037 | 0.0281 |
| 1.50 to 3.00 | 0.5354 | 0.0356 | 0.4393 | 0.0110 | 0.0494 |
| 3.00 to 4.51 | 0.3193 | 0.0148 | 0.2433 | 0.0339 | 0.0273 |
| 4.51 to 6.01 | 0.2614 | 0.0050 | 0.1674 | 0.0813 | 0.0077 |
| 6.01 to 7.51 | 0.0745 | 0.0019 | 0.0614 | 0.0050 | 0.0062 |
| 7.51 to 9.01 | 0.1818 | 0.0073 | 0.1693 | 0.0006 | 0.0046 |
| 9.01 to 10.51 | 0.0193 | 0.0000 | 0.0192 | 0.0000 | 0.0000 |
| 10.51 to 12.02 | 0.1170 | 0.0002 | 0.1166 | 0.0001 | 0.0001 |
| 12.02 to 13.52 | 0.0455 | 0.0011 | 0.0443 | 0.0000 | 0.0000 |
| 13.52 to 15.02 | 0.1818 | 0.0190 | 0.1627 | 0.0001 | 0.0000 |
| 15.02 to 16.52 | 0.2223 | 0.0314 | 0.1903 | 0.0003 | 0.0003 |
| 16.52 to 18.02 | 0.1283 | 0.0310 | 0.0953 | 0.0001 | 0.0019 |
| 18.02 to 19.53 | 0.0610 | 0.0153 | 0.0403 | 0.0001 | 0.0053 |
| 19.53 to 21.03 | 0.0429 | 0.0060 | 0.0320 | 0.0000 | 0.0049 |
| 21.03 to 22.53 | 0.0455 | 0.0125 | 0.0329 | 0.0000 | 0.0000 |
| 22.53 to 24.03 | 0.0455 | 0.0055 | 0.0398 | 0.0001 | 0.0001 |
| 24.03 to 25.53 | 0.0455 | 0.0047 | 0.0408 | 0.0000 | 0.0000 |
| 25.53 to 27.04 | 0.0662 | 0.0170 | 0.0490 | 0.0000 | 0.0002 |
| 27.04 to 28.54 | 0.0247 | 0.0197 | 0.0050 | 0.0000 | 0.0000 |
| 28.54 to 30.04 | 0.0455 | 0.0279 | 0.0176 | 0.0000 | 0.0000 |
| 31.54 to 33.04 | 0.0343 | 0.0254 | 0.0089 | 0.0000 | 0.0000 |
| 33.04 to 34.54 | 0.0111 | 0.0082 | 0.0028 | 0.0000 | 0.0000 |
| 34.54 to 36.05 | 0.0455 | 0.0353 | 0.0101 | 0.0000 | 0.0000 |
| 36.05 to 37.55 | 0.1110 | 0.0859 | 0.0250 | 0.0000 | 0.0000 |
| 37.55 to 39.05 | 0.0706 | 0.0550 | 0.0156 | 0.0000 | 0.0000 |
| 39.05 to 40.55 | 0.0003 | 0.0002 | 0.0001 | 0.0000 | 0.0000 |
| 42.05 to 43.56 | 0.0348 | 0.0265 | 0.0084 | 0.0000 | 0.0000 |
| 43.56 to 45.06 | 0.0561 | 0.0427 | 0.0134 | 0.0000 | 0.0000 |

#### Heat capacity and entropy

With x = hν/kT, a mode adds k·x²eˣ/(eˣ − 1)² to the heat capacity, k[x/(eˣ − 1) − ln(1 − e⁻ˣ)] to the entropy, and hν/2 + kT ln(1 − e⁻ˣ) to the free energy. These are averaged over the mesh, and given per atom. The mean square frequency is 312.81 THz², which corresponds to a Debye temperature of (h/k)·√(5⟨ν²⟩/3) = 1096 K.

| T (K) | Free energy (meV) | Energy (meV) | Entropy (k) | Cv (k) | Cv (J/(g K)) |
| --- | --- | --- | --- | --- | --- |
| 0 | 80.93 | 80.93 | 0.0000 | 0.0000 | 0.0000 |
| 30 | 80.79 | 81.26 | 0.1832 | 0.3778 | 0.1405 |
| 40 | 80.58 | 81.67 | 0.3167 | 0.5547 | 0.2062 |
| 50 | 80.24 | 82.21 | 0.4572 | 0.7057 | 0.2624 |
| 75 | 78.88 | 84.06 | 0.8010 | 0.9910 | 0.3685 |
| 100 | 76.81 | 86.43 | 1.1155 | 1.1970 | 0.4451 |
| 125 | 74.10 | 89.19 | 1.4011 | 1.3647 | 0.5074 |
| 150 | 70.79 | 92.29 | 1.6631 | 1.5106 | 0.5617 |
| 200 | 62.59 | 99.35 | 2.1326 | 1.7560 | 0.6529 |
| 250 | 52.50 | 107.35 | 2.5464 | 1.9526 | 0.7260 |
| 300 | 40.71 | 116.12 | 2.9170 | 2.1117 | 0.7852 |
| 350 | 27.41 | 125.51 | 3.2526 | 2.2419 | 0.8336 |
| 400 | 12.72 | 135.41 | 3.5592 | 2.3490 | 0.8734 |
| 450 | −3.23 | 145.72 | 3.8411 | 2.4377 | 0.9064 |
| 500 | −20.35 | 156.39 | 4.1019 | 2.5114 | 0.9338 |
| 600 | −57.76 | 178.55 | 4.5704 | 2.6245 | 0.9758 |
| 700 | −98.95 | 201.53 | 4.9813 | 2.7049 | 1.0057 |
| 800 | −143.48 | 225.10 | 5.3465 | 2.7632 | 1.0274 |
| 900 | −190.99 | 249.11 | 5.6746 | 2.8065 | 1.0435 |
| 1000 | −241.19 | 273.44 | 5.9721 | 2.8393 | 1.0557 |

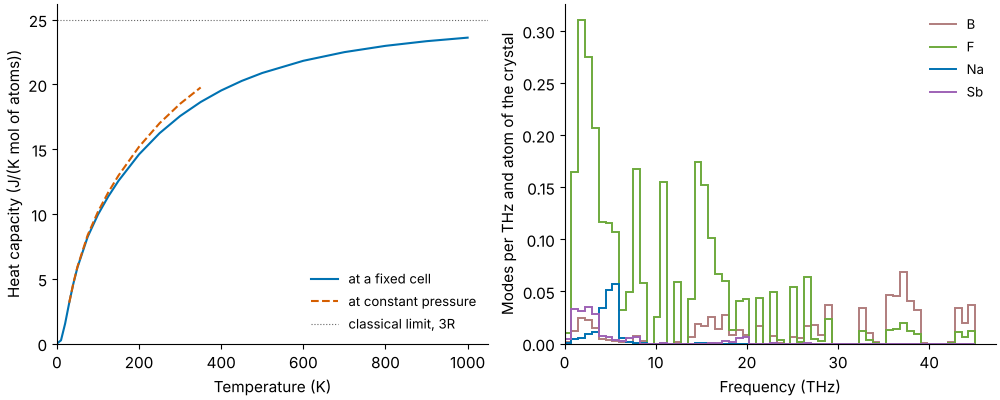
The lattice's heat capacity in S17 (left), and the density of the phonons from which it comes, divided among the elements by their shares of each mode's kinetic energy (right). The curve at constant pressure ends before the strain from warming passes 1.7% in the mean or 3% in one direction.

#### Stiffness

The cell was strained by ±0.6% in each of the six Voigt directions, with shears as engineering strains, and its atoms were relaxed each time. x, y and z are the Cartesian axes in which the conventional cell's unit vectors are a = (1.000, 0.000, 0.000), b = (−0.367, 0.930, 0.000), c = (−0.136, −0.272, 0.953). Stresses are in GPa, and positive in tension.

| Strain | xx | yy | zz | yz | xz | xy | Energy (meV/atom) | Largest shift (Å) |
| --- | --- | --- | --- | --- | --- | --- | --- | --- |
| +xx | 0.149 | 0.071 | 0.068 | −0.004 | −0.009 | −0.016 | 0.036 | 0.017 |
| −xx | −0.158 | −0.074 | −0.073 | 0.003 | 0.008 | 0.018 | 0.037 | 0.017 |
| +yy | 0.070 | 0.305 | 0.043 | −0.027 | −0.010 | −0.064 | 0.074 | 0.027 |
| −yy | −0.075 | −0.330 | −0.048 | 0.027 | 0.011 | 0.072 | 0.078 | 0.027 |
| +zz | 0.068 | 0.044 | 0.149 | −0.010 | −0.025 | −0.006 | 0.036 | 0.021 |
| −zz | −0.073 | −0.047 | −0.159 | 0.010 | 0.027 | 0.005 | 0.041 | 0.020 |
| +yz | −0.004 | −0.029 | −0.011 | 0.060 | −0.006 | −0.007 | 0.018 | 0.011 |
| −yz | 0.003 | 0.025 | 0.009 | −0.058 | 0.006 | 0.006 | 0.018 | 0.011 |
| +xz | −0.010 | −0.011 | −0.027 | −0.006 | 0.074 | 0.008 | 0.021 | 0.012 |
| −xz | 0.007 | 0.010 | 0.024 | 0.006 | −0.073 | −0.008 | 0.018 | 0.012 |
| +xy | −0.018 | −0.072 | −0.006 | −0.007 | 0.008 | 0.076 | 0.018 | 0.016 |
| −xy | 0.016 | 0.065 | 0.005 | 0.006 | −0.008 | −0.074 | 0.018 | 0.017 |

Each column of the stiffness is the difference between two such stresses over 0.012. So C₁₁ = (0.149 − (−0.158))/0.012 = 25.6 GPa. Making the matrix symmetric and giving it the relaxed structure's symmetry changes no entry by more than 0.1 GPa.

| C (GPa) | xx | yy | zz | yz | xz | xy |
| --- | --- | --- | --- | --- | --- | --- |
| xx | 25.6 | 12.1 | 11.7 | −0.6 | −1.4 | −2.8 |
| yy | 12.1 | 52.9 | 7.6 | −4.5 | −1.7 | −11.4 |
| zz | 11.7 | 7.6 | 25.7 | −1.7 | −4.3 | −0.9 |
| yz | −0.6 | −4.5 | −1.7 | 9.8 | −1.0 | −1.1 |
| xz | −1.4 | −1.7 | −4.3 | −1.0 | 12.3 | 1.3 |
| xy | −2.8 | −11.4 | −0.9 | −1.1 | 1.3 | 12.5 |

Its least eigenvalue is 7.3 GPa, so it resists every strain. Its inverse is the compliance S, and one over the sum of S's upper left nine entries is the static bulk modulus under even pressure, 15.0 GPa.

#### Grüneisen parameters

The force constants were calculated again in each of the twelve strained cells. A mode with eigenvector e and angular frequency ω then has γᵢ = −⟨e|∂D/∂εᵢ|e⟩/(2ω²) = −∂ln ω/∂εᵢ, where D is the dynamical matrix, and its volume parameter is the mean of γ along x, y and z. The optical modes at Γ are these. Modes within 0.005 THz share their mean. No separate long-range electric term is added to the phonons, so the splitting of longitudinal from transverse optical modes is missing at Γ and rough near it.

| Mode | THz | Mostly | γ xx | γ yy | γ zz | γ volume |
| --- | --- | --- | --- | --- | --- | --- |
| 4 | 1.12 | F 74% | 2.59 | 3.74 | 0.90 | 2.41 |
| 5 | 1.38 | F 95% | −0.90 | 5.46 | 3.15 | 2.57 |
| 6 | 1.61 | F 86% | 0.63 | 2.46 | 3.59 | 2.23 |
| 7 | 1.71 | F 90% | −0.04 | −1.31 | 3.00 | 0.55 |
| 8 | 1.90 | F 83% | −0.33 | 1.83 | 3.77 | 1.75 |
| 9 | 2.02 | F 86% | 1.37 | 1.38 | 3.08 | 1.94 |
| 10 | 2.08 | F 90% | 1.77 | 4.02 | 3.17 | 2.98 |
| 11 | 2.31 | F 89% | 2.58 | 3.82 | 2.81 | 3.07 |
| 12 | 2.40 | F 92% | 0.26 | 2.43 | 2.57 | 1.75 |
| 13 | 2.60 | F 73% | 3.19 | 1.69 | 2.61 | 2.50 |
| 14 | 2.74 | F 82% | 1.22 | 2.16 | 2.78 | 2.05 |
| 15 | 2.85 | F 72% | 1.33 | 2.18 | 1.30 | 1.60 |
| 16 | 2.93 | F 76% | 1.61 | 1.52 | 3.08 | 2.07 |
| 17 | 3.14 | F 84% | 1.81 | 1.05 | 2.18 | 1.68 |
| 18 | 3.35 | F 77% | 0.49 | 0.39 | 0.83 | 0.57 |
| 19 | 3.47 | F 76% | 1.76 | 4.23 | 1.91 | 2.63 |
| 20 | 3.55 | F 75% | 1.14 | 0.22 | 1.40 | 0.92 |
| 21 | 3.64 | F 88% | 0.41 | 2.07 | 2.06 | 1.51 |
| 22 | 4.25 | F 71% | 0.25 | 1.76 | 0.61 | 0.87 |
| 23 | 4.43 | Na 46% | 1.31 | 2.97 | 1.72 | 2.00 |
| 24 | 4.47 | F 84% | 0.31 | 0.75 | 1.05 | 0.70 |
| 25 | 4.82 | F 83% | 0.75 | 0.43 | 1.07 | 0.75 |
| 26 | 5.19 | F 58% | 1.73 | 0.56 | 1.57 | 1.29 |
| 27 | 5.29 | Na 61% | 2.24 | 0.64 | 1.66 | 1.52 |
| 28 | 5.45 | F 61% | 2.00 | 0.87 | 1.37 | 1.41 |
| 29 | 5.72 | F 84% | 1.06 | 1.50 | 0.99 | 1.19 |
| 30 | 6.73 | F 96% | 0.20 | 2.04 | 0.31 | 0.85 |
| 31 | 7.80 | F 89% | 0.04 | −0.12 | 0.48 | 0.13 |
| 32 | 8.01 | F 94% | 0.19 | 0.16 | 0.18 | 0.17 |
| 33 | 8.24 | F 94% | 0.29 | 0.53 | 0.35 | 0.39 |
| 34 | 8.40 | F 95% | 0.19 | 0.60 | 0.27 | 0.35 |
| 35 | 10.54 | F 100% | 0.24 | 0.06 | 0.22 | 0.17 |
| 36 | 10.88 | F 100% | 0.09 | 0.36 | 0.01 | 0.16 |
| 37 | 11.12 | F 100% | 0.04 | 0.04 | 0.07 | 0.05 |
| 38 | 12.43 | F 97% | −0.03 | −0.24 | 0.18 | −0.03 |
| 39 | 14.22 | F 85% | 0.20 | 0.03 | 0.10 | 0.11 |
| 40 | 14.35 | F 90% | 0.09 | 0.15 | 0.08 | 0.11 |
| 41 | 14.48 | F 91% | 0.16 | 0.14 | 0.05 | 0.12 |
| 42 | 14.76 | F 88% | 0.13 | 0.15 | 0.06 | 0.11 |
| 43 | 15.14 | F 95% | 0.12 | 0.09 | 0.10 | 0.10 |
| 44 | 15.35 | F 93% | 0.26 | 0.23 | 0.15 | 0.21 |
| 45 | 15.55 | F 81% | 0.14 | −0.03 | 0.12 | 0.08 |
| 46 | 15.71 | F 60% | 0.05 | 0.16 | 0.07 | 0.09 |
| 47 | 16.40 | F 87% | 0.17 | 0.59 | 0.04 | 0.26 |
| 48 | 16.55 | F 93% | 0.05 | −0.12 | 0.07 | 0.00 |
| 49 | 17.24 | F 70% | 0.02 | 0.01 | −0.06 | −0.01 |
| 50 | 17.53 | F 64% | 0.07 | −0.01 | −0.15 | −0.03 |
| 51 | 18.56 | F 75% | −0.06 | −0.26 | 0.05 | −0.09 |
| 52 | 19.75 | F 74% | 0.03 | −0.22 | 0.06 | −0.05 |
| 53 | 21.34 | F 72% | 0.12 | −0.01 | 0.09 | 0.06 |
| 54 | 23.24 | F 87% | 0.34 | 1.03 | 0.09 | 0.49 |
| 55 | 25.33 | F 92% | 0.10 | 0.09 | 0.10 | 0.09 |
| 56 | 26.20 | B 82% | 0.11 | −0.08 | −0.01 | 0.01 |
| 57 | 26.66 | F 100% | 0.07 | 0.15 | −0.02 | 0.07 |
| 58 | 29.06 | B 61% | 0.09 | 0.04 | 0.08 | 0.07 |
| 59 | 33.10 | B 74% | 0.11 | −0.07 | 0.03 | 0.02 |
| 60 | 35.98 | B 78% | −0.03 | 0.19 | −0.01 | 0.05 |
| 61 | 36.59 | B 77% | 0.08 | 0.29 | 0.15 | 0.17 |
| 62 | 36.87 | B 77% | 0.09 | 0.18 | 0.19 | 0.16 |
| 63 | 37.11 | B 78% | 0.00 | −0.22 | −0.07 | −0.10 |
| 64 | 37.77 | B 78% | 0.13 | 0.07 | 0.16 | 0.12 |
| 65 | 42.75 | B 76% | −0.11 | 0.11 | −0.04 | −0.01 |
| 66 | 44.14 | B 76% | 0.18 | 0.10 | 0.03 | 0.11 |

Over the whole mesh, with the branches numbered by frequency at each wave vector:

| Branch | Range (THz) | Mean γ | Its standard deviation | Heat capacity at 300 K (k) | Mostly |
| --- | --- | --- | --- | --- | --- |
| 1 | 0.16i to 1.18 | 1.45 | 1.59 | 0.995 | F 71% |
| 2 | 0.23 to 1.42 | 1.91 | 0.81 | 0.997 | F 73% |
| 3 | 0.39 to 1.55 | 1.98 | 0.67 | 0.996 | F 77% |
| 4 | 1.14 to 1.66 | 2.06 | 0.61 | 0.995 | F 83% |
| 5 | 1.32 to 1.79 | 2.02 | 0.48 | 0.995 | F 83% |
| 6 | 1.42 to 1.91 | 1.94 | 0.54 | 0.994 | F 84% |
| 7 | 1.57 to 2.08 | 1.94 | 0.43 | 0.993 | F 83% |
| 8 | 1.74 to 2.14 | 1.93 | 0.39 | 0.992 | F 83% |
| 9 | 1.95 to 2.23 | 2.09 | 0.34 | 0.991 | F 83% |
| 10 | 2.06 to 2.33 | 2.08 | 0.34 | 0.990 | F 84% |
| 11 | 2.16 to 2.44 | 2.13 | 0.28 | 0.989 | F 84% |
| 12 | 2.30 to 2.57 | 2.07 | 0.26 | 0.987 | F 82% |
| 13 | 2.43 to 2.71 | 2.07 | 0.29 | 0.986 | F 80% |
| 14 | 2.59 to 2.88 | 1.89 | 0.34 | 0.984 | F 80% |
| 15 | 2.76 to 3.03 | 1.86 | 0.27 | 0.983 | F 78% |
| 16 | 2.86 to 3.14 | 1.73 | 0.24 | 0.981 | F 78% |
| 17 | 2.99 to 3.29 | 1.73 | 0.23 | 0.979 | F 77% |
| 18 | 3.18 to 3.41 | 1.66 | 0.39 | 0.977 | F 77% |
| 19 | 3.37 to 3.59 | 1.33 | 0.32 | 0.974 | F 81% |
| 20 | 3.57 to 3.81 | 1.15 | 0.17 | 0.971 | F 82% |
| 21 | 3.68 to 3.97 | 1.36 | 0.18 | 0.969 | F 85% |
| 22 | 4.23 to 4.47 | 1.48 | 0.47 | 0.961 | F 56% |
| 23 | 4.33 to 4.75 | 1.16 | 0.47 | 0.958 | F 67% |
| 24 | 4.49 to 4.85 | 0.88 | 0.25 | 0.954 | F 77% |
| 25 | 4.73 to 5.14 | 1.19 | 0.21 | 0.949 | F 59% |
| 26 | 5.14 to 5.33 | 1.26 | 0.19 | 0.943 | F 64% |
| 27 | 5.25 to 5.53 | 1.33 | 0.24 | 0.941 | F 50% |
| 28 | 5.44 to 6.07 | 1.01 | 0.13 | 0.932 | F 84% |
| 29 | 5.61 to 6.62 | 1.43 | 0.18 | 0.926 | F 61% |
| 30 | 6.74 to 7.04 | 0.77 | 0.10 | 0.906 | F 87% |
| 31 | 7.69 to 7.99 | 0.16 | 0.01 | 0.880 | F 89% |
| 32 | 7.93 to 8.10 | 0.16 | 0.02 | 0.874 | F 95% |
| 33 | 8.07 to 8.25 | 0.33 | 0.03 | 0.870 | F 93% |
| 34 | 8.38 to 8.57 | 0.39 | 0.02 | 0.860 | F 95% |
| 35 | 10.49 to 10.54 | 0.16 | 0.01 | 0.794 | F 100% |
| 36 | 10.85 to 10.93 | 0.15 | 0.01 | 0.781 | F 100% |
| 37 | 11.12 to 11.17 | 0.06 | 0.01 | 0.772 | F 100% |
| 38 | 12.42 to 12.48 | −0.03 | 0.01 | 0.726 | F 97% |
| 39 | 14.13 to 14.30 | 0.10 | 0.01 | 0.661 | F 88% |
| 40 | 14.35 to 14.44 | 0.11 | 0.01 | 0.654 | F 90% |
| 41 | 14.47 to 14.50 | 0.12 | 0.01 | 0.651 | F 90% |
| 42 | 14.74 to 14.79 | 0.12 | 0.01 | 0.641 | F 89% |
| 43 | 15.13 to 15.27 | 0.09 | 0.01 | 0.624 | F 91% |
| 44 | 15.35 to 15.63 | 0.15 | 0.07 | 0.613 | F 92% |
| 45 | 15.55 to 15.91 | 0.16 | 0.08 | 0.606 | F 91% |
| 46 | 15.67 to 16.34 | 0.20 | 0.09 | 0.593 | F 71% |
| 47 | 16.28 to 16.55 | 0.17 | 0.13 | 0.579 | F 84% |
| 48 | 16.55 to 16.98 | 0.02 | 0.04 | 0.572 | F 85% |
| 49 | 17.18 to 17.43 | 0.03 | 0.04 | 0.547 | F 74% |
| 50 | 17.48 to 18.56 | −0.04 | 0.04 | 0.527 | F 56% |
| 51 | 18.61 to 19.50 | 0.00 | 0.04 | 0.487 | F 69% |
| 52 | 19.46 to 19.86 | −0.06 | 0.02 | 0.465 | F 75% |
| 53 | 21.24 to 21.39 | 0.06 | 0.01 | 0.410 | F 72% |
| 54 | 22.72 to 23.45 | 0.41 | 0.05 | 0.359 | F 88% |
| 55 | 25.31 to 25.49 | 0.09 | 0.00 | 0.294 | F 90% |
| 56 | 26.12 to 26.67 | 0.06 | 0.02 | 0.265 | F 74% |
| 57 | 26.64 to 28.44 | 0.13 | 0.06 | 0.251 | B 55% |
| 58 | 28.99 to 29.20 | 0.06 | 0.01 | 0.210 | B 61% |
| 59 | 32.47 to 34.07 | −0.01 | 0.04 | 0.145 | B 74% |
| 60 | 35.63 to 36.04 | 0.02 | 0.02 | 0.107 | B 78% |
| 61 | 36.49 to 36.86 | 0.14 | 0.03 | 0.098 | B 77% |
| 62 | 36.66 to 37.50 | 0.08 | 0.04 | 0.095 | B 77% |
| 63 | 37.10 to 38.12 | 0.11 | 0.07 | 0.089 | B 78% |
| 64 | 37.83 to 39.11 | 0.09 | 0.04 | 0.081 | B 78% |
| 65 | 42.77 to 43.91 | 0.00 | 0.01 | 0.047 | B 76% |
| 66 | 44.17 to 45.05 | 0.12 | 0.01 | 0.041 | B 76% |

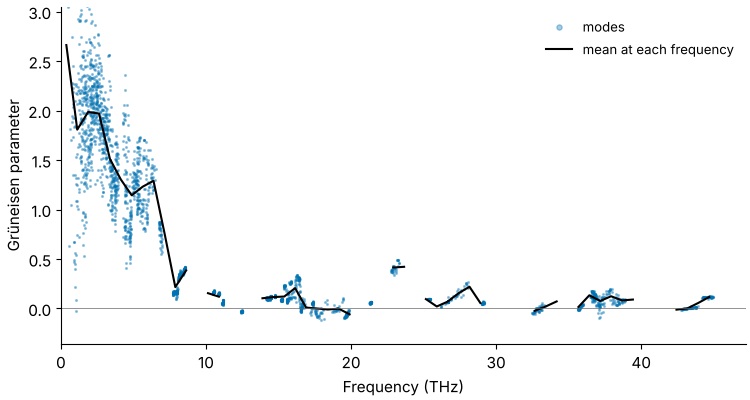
The volume Grüneisen parameters of 2,500 modes of S17 picked at random from the mesh, of which 11 lie outside the plot. A positive one softens as the crystal swells. Modes with a negative one hold 5.6% of the heat capacity at 300 K.

#### Expansion to first order

Warming at a fixed cell builds up a thermal pressure, positive in compression, whose slope with temperature is Σ c·γᵢ/V over the modes, where c is a mode's heat capacity. Letting the cell yield turns that into α = S·Σ c·γ/V. At 300 K, Cv = 2.1117 k per atom and V = 12.738 Å³ per atom, so Cv/V = 2.2888 MPa/K.

| Direction | γ, weighted by heat capacity | Thermal pressure's slope (MPa/K) | α (10⁻⁶/K) |
| --- | --- | --- | --- |
| xx | 0.936 | 2.141 | 29.49 |
| yy | 1.030 | 2.357 | 36.69 |
| zz | 1.264 | 2.893 | 92.72 |
| yz | −0.013 | −0.029 | 36.17 |
| xz | −0.190 | −0.435 | 4.07 |
| xy | −0.042 | −0.097 | 41.86 |

The first three add up to a volume coefficient of 158.9×10⁻⁶/K, and the shears are engineering strains. The tensor's principal values are 10.5, 49.4, 99.0×10⁻⁶/K. Zero-point motion alone swells the static cell by 1.47% in volume. The heat capacity at constant pressure adds T·V·α·C·α, which is 0.1138 k per atom at 300 K.

| T (K) | γ = αBV/Cv | α along a (10⁻⁶/K) | along b | along c | α volume | Volume over the static one (%) | Cp (J/(K mol of atoms)) |
| --- | --- | --- | --- | --- | --- | --- | --- |
| 30 | 2.068 | 8.38 | 3.23 | 26.94 | 56.46 | 1.529 | 3.153 |
| 40 | 1.948 | 11.96 | 6.01 | 37.95 | 78.08 | 1.596 | 4.643 |
| 50 | 1.853 | 14.89 | 8.50 | 46.47 | 94.51 | 1.683 | 5.924 |
| 75 | 1.680 | 19.97 | 13.08 | 59.86 | 120.30 | 1.955 | 8.375 |
| 100 | 1.550 | 22.92 | 15.86 | 66.94 | 134.07 | 2.275 | 10.177 |
| 125 | 1.441 | 24.77 | 17.58 | 71.04 | 142.15 | 2.621 | 11.663 |
| 150 | 1.349 | 26.03 | 18.71 | 73.62 | 147.30 | 2.983 | 12.967 |
| 200 | 1.208 | 27.68 | 20.09 | 76.55 | 153.36 | 3.736 | 15.189 |
| 250 | 1.111 | 28.74 | 20.89 | 78.11 | 156.75 | 4.512 | 17.003 |
| 300 | 1.041 | 29.48 | 21.42 | 79.05 | 158.90 | 5.302 | 18.504 |
| 350 | 0.990 | 30.03 | 21.80 | 79.66 | 160.38 | 6.100 | 19.763 |

Under 30 K the mesh is too coarse for the few modes that count. By 400 K the strain from warming has passed 1.7% in the mean or 3% in one direction, and a theory of first order gives no value.

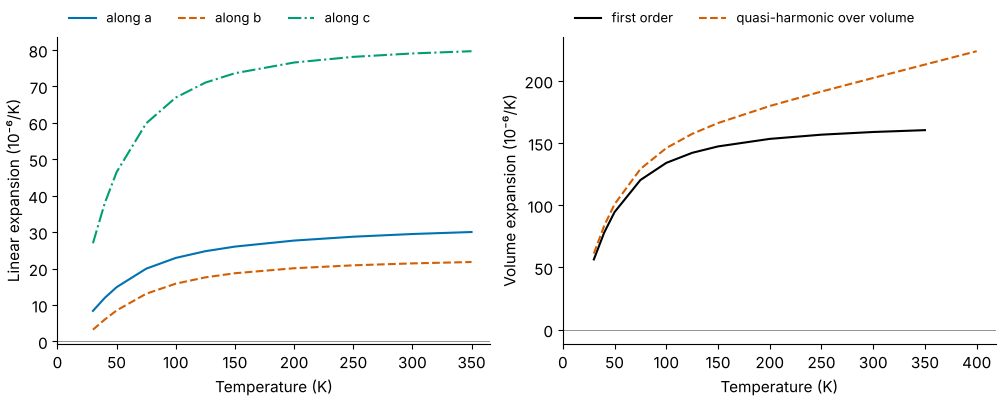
The coefficients of thermal expansion of S17, along the conventional cell's axes to first order (left) and of its volume (right). The first-order curves end before the strain from warming passes 1.7% in the mean or 3% in one direction. The quasi-harmonic curve ends where its least free energy leaves the volumes in the fit, or at 1,000 K.

#### The quasi-harmonic approximation over volume

At each of these volumes the cell's shape and the atoms were relaxed in the static potential, and the phonons were calculated again. Energies are in meV per atom, the static one being measured from the static minimum.

| Change (%) | Volume (Å³/atom) | Static energy | Static pressure (GPa) | Lowest mode (THz) | Mean (THz) | Phonons' free energy at 0 K | 300 K | 600 K | 900 K | In the fit |
| --- | --- | --- | --- | --- | --- | --- | --- | --- | --- | --- |
| −3.5 | 12.292 | 0.82 | 0.619 | 0.12i | 13.155 | 81.60 | 43.02 | −53.35 | −184.44 | yes |
| −2.0 | 12.484 | 0.25 | 0.330 | 0.13i | 13.106 | 81.30 | 42.02 | −55.26 | −187.28 | yes |
| −1.0 | 12.611 | 0.06 | 0.157 | 0.13i | 13.075 | 81.11 | 41.36 | −56.52 | −189.15 | yes |
| 0.0 | 12.738 | 0.00 | 0.000 | 0.14i | 13.046 | 80.93 | 40.71 | −57.76 | −190.99 | yes |
| 1.0 | 12.866 | 0.06 | −0.143 | 0.16i | 13.019 | 80.76 | 40.10 | −58.92 | −192.71 | yes |
| 2.0 | 12.993 | 0.22 | −0.271 | 0.18i | 12.993 | 80.60 | 39.50 | −60.07 | −194.43 | yes |
| 3.5 | 13.184 | 0.65 | −0.441 | 0.17i | 12.957 | 80.38 | 38.64 | −61.73 | −196.89 | yes |
| 5.0 | 13.375 | 1.26 | −0.585 | 0.18i | 12.925 | 80.18 | 37.83 | −63.29 | −199.21 | yes |
| 7.0 | 13.630 | 2.32 | −0.736 | 0.22i | 12.886 | 79.94 | 36.76 | −65.36 | −202.30 | yes |
| 9.5 | 13.948 | 3.92 | −0.867 | 0.31i | 12.845 | 79.68 | 35.49 | −67.83 | −205.96 | yes |

Modes that are imaginary or under 0.1 THz are left out of the sums, and take their entropy with them. So the fit uses the longest run of volumes round the static one in which a real lowest mode keeps a third of its frequency, the share that is left out changes by under 0.05%, the cell relaxed, and the results lie on smooth curves.

The static energy is fitted by a third-order Birch–Murnaghan curve, which gives the calculated pressures within 0.01 GPa, and the phonons' free energy by a parabola, which misses it at 300 K by at most 0.026 meV per atom. Their sum F is least at the equilibrium volume. There B = V·∂²F/∂V², α = (∂s/∂V)/B with s the entropy, and Cp = Cv + T·V·B·α².

| T (K) | Volume (Å³/atom) | B (GPa) | α volume (10⁻⁶/K) | The same to first order | Cp (J/(K mol of atoms)) |
| --- | --- | --- | --- | --- | --- |
| 0 | 12.9225 | 14.2 | 0.0 | 0.0 | 0.000 |
| 50 | 12.9528 | 13.8 | 100.8 | 94.5 | 6.053 |
| 75 | 12.9904 | 13.5 | 129.2 | 120.3 | 8.488 |
| 100 | 13.0355 | 13.1 | 146.0 | 134.1 | 10.273 |
| 125 | 13.0852 | 12.8 | 157.4 | 142.1 | 11.747 |
| 150 | 13.1382 | 12.4 | 166.1 | 147.3 | 13.045 |
| 200 | 13.2525 | 11.6 | 179.8 | 153.4 | 15.268 |
| 250 | 13.3763 | 10.9 | 191.4 | 156.7 | 17.097 |
| 300 | 13.5083 | 10.1 | 202.3 | 158.9 | 18.625 |
| 350 | 13.6495 | 9.4 | 213.1 | 160.4 | 19.920 |
| 400 | 13.7994 | 8.7 | 223.8 | none | 21.028 |

By 450 K the least free energy has left the volumes in the fit, and no value is given.

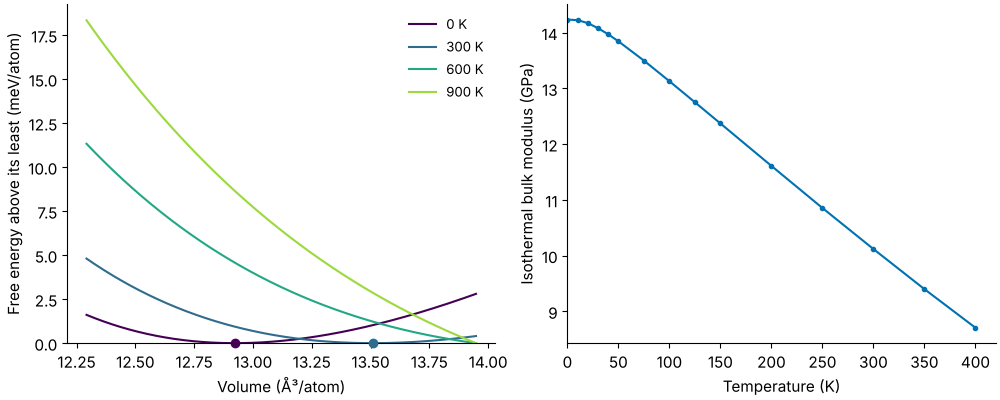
The fitted quasi-harmonic free energy of S17 against volume, each curve measured from its own lowest value, with a dot on each minimum that lies inside the range (left). The bulk modulus is the curvature at the minimum (right).

#### Error bars

The first-order calculation was repeated with a supercell of 1452 atoms, a mesh of 8×8×4 and strains of ±1.0%. Its lowest mode is 0.35i THz. At 300 K the two runs give the following.

| Run | α along a (10⁻⁶/K) | along b | along c | α volume | γ = αBV/Cv | Static B (GPa) | Cp (J/(K mol of atoms)) | Entropy (J/(K mol of atoms)) |
| --- | --- | --- | --- | --- | --- | --- | --- | --- |
| Main | 29.48 | 21.42 | 79.05 | 158.90 | 1.04 | 15.00 | 18.50 | 24.25 |
| Repeated | 29.58 | 21.30 | 79.10 | 159.33 | 1.04 | 14.98 | 18.51 | 24.24 |

The fit over volume was repeated without an outer volume.

| Fit | B (GPa) | α volume (10⁻⁶/K) |
| --- | --- | --- |
| All volumes | 10.12 | 202.34 |
| Without the smallest | 9.97 | 205.47 |
| Without the largest | 10.68 | 189.44 |

| Value | Source | Arithmetic | Change |
| --- | --- | --- | --- |
| Volume expansion, first order (10⁻⁶/K) | supercell, mesh and strain | 159.33 − 158.90 | 0.43 |
| Volume expansion, first order (10⁻⁶/K) | the two theories | 202.34 − 158.90 | 43.44 |
| Volume expansion, quasi-harmonic over volume (10⁻⁶/K) | the two theories | 158.90 − 202.34 | −43.44 |
| Volume expansion, quasi-harmonic over volume (10⁻⁶/K) | the fit's range | 189.44 − 202.34 | −12.90 |
| Grüneisen parameter, αBV/Cv | supercell, mesh and strain | 1.04 − 1.04 | 0.00 |
| Grüneisen parameter, αBV/Cv | the two theories | 43.44 × 0.0066, which is BV/Cv in 10⁶ K | 0.29 |
| Cp (J/(K mol of atoms)) | supercell, mesh and strain | 18.51 − 18.50 | 0.01 |
| Cp (J/(K mol of atoms)) | the expansion's bar | 2 × 43.44/158.90 × 0.95, which is Cp − Cv | 0.52 |
| Vibrational entropy (J/(K mol of atoms)) | supercell, mesh and strain | 24.24 − 24.25 | −0.01 |
| Static bulk modulus (GPa) | supercell, mesh and strain | 14.98 − 15.00 | −0.02 |
| Bulk modulus, quasi-harmonic over volume (GPa) | the fit's range | 10.68 − 10.12 | 0.56 |

A value's bar is the root of the sum of the squares of its changes, and at least one in the last place that is printed.

### The polymorph's values

| At 300 K | Value | Error bar | The bar covers |
| --- | --- | --- | --- |
| Volume expansion, first order (10⁻⁶/K) | 158.9 | ±43.4 | supercell, mesh and strain; the two theories |
| Volume expansion, quasi-harmonic over volume (10⁻⁶/K) | 202.3 | ±45.3 | the two theories; the fit's range |
| Grüneisen parameter, αBV/Cv | 1.04 | ±0.29 | supercell, mesh and strain; the two theories |
| Cp (J/(K mol of atoms)) | 18.50 | ±0.52 | supercell, mesh and strain; the expansion's bar |
| Vibrational entropy (J/(K mol of atoms)) | 24.25 | ±0.01 | supercell, mesh and strain |
| Static bulk modulus (GPa) | 15.0 | ±0.1 | supercell, mesh and strain |
| Bulk modulus, quasi-harmonic over volume (GPa) | 10.1 | ±0.6 | the fit's range |
| Cp (J/(g K)) | 0.827 | ±0.023 | supercell, mesh and strain; the expansion's bar |
| Debye temperature of the hot limit, from the mean square frequency (K) | 1096 | not calculated | nothing |

The linear expansion of S17 at 300 K, to first order and in 10⁻⁶/K, is:

| Run | Along a | Along b | Along c | Least principal value | Middle | Greatest |
| --- | --- | --- | --- | --- | --- | --- |
| Main | 29.5 | 21.4 | 79.0 | 10.5 | 49.4 | 99.0 |
| Repeated with other settings | 29.6 | 21.3 | 79.1 | 9.6 | 50.9 | 98.8 |

As a test, six supercells were drawn from the harmonic phonons' own distribution of displacements, with zero-point motion. This is the rms force that the harmonic constants miss in them, as a share of the whole, at the first of 100, 300 and 600 K where it passes 40%. The test's supercell is smaller than the phonons', and has harmonic constants of its own. A large share need not shift an element's mean frequency much.

| T (K) | All atoms of S17 | B | F | Na | Sb |
| --- | --- | --- | --- | --- | --- |
| 300 | 48% | 31% | 58% | 53% | 33% |

No bar covers anharmonicity beyond the quasi-harmonic level or the functional's error. With the force constants interpolated between the supercell's own wave vectors, S17 has imaginary modes down to 0.20i THz, which are left out of any sum that meets them. At q = (−1/17, 1/17, −1/17) in the conventional cell's reciprocal axes, interpolation gives 0.20i THz, and a supercell that holds that wave vector gives 0.23 THz. So that mode is an artefact of the interpolation. In S17 48% of the rms force at 300 K isn't harmonic, so its values at that temperature and above are rough. No separate long-range electric term is added to the phonons, so the splitting of longitudinal from transverse optical modes is missing at Γ and rough near it. Values above room temperature assume that the phase survives.

## Inelastic neutron scattering of polymorph S17

The phonons here are calculated in the learned interatomic potential that was used for the structure search.

A neutron that creates a phonon loses that phonon's energy, so the scattering at each momentum transfer Q maps the spectrum. For one mode of angular frequency ω and eigenvector e, the strength is |Σ b·exp(−Q·U·Q/2)·(Q·e)/√m|²·(n + 1)·ħ/(2ω). Σ runs over the primitive cell's N atoms, b is the natural element's coherent scattering length in pymatgen's table, U the atom's mean square displacement, m its mass and n the mode's occupation. The dynamical matrix is taken at Q with the atoms' positions in its phases, so e already holds the phase factor through which the atoms interfere. S(Q, E) is the sum of the strengths in an energy bin, averaged over the directions of Q, and divided by N and by the bin's width. Modes under 0.1 THz are left out.

### Polymorph S17

The phonons are the learned potential's, from a supercell of 2772 atoms. In each of 40 shells of Q, 0.25 1/Å thick, 100 vectors were drawn at random. The table gives S(Q, E) in thousandths of fm² per meV and atom, averaged over ranges of Q in 1/Å. Empty rows are skipped. Below the optical modes the scattering comes from few of the vectors, and is the least sure. Warming fills the low modes, but its thermal factor also weakens every one-phonon line, so the warm spectrum can lie under the cold one at high energies.

| Energy (meV) | 20 K, Q 0 to 2 | 20 K, Q 2 to 4 | 20 K, Q 4 to 6 | 20 K, Q 6 to 8 | 20 K, Q 8 to 10 | 300 K, Q 2 to 10 |
| --- | --- | --- | --- | --- | --- | --- |
| 0.0 to 2.6 | 2.6 | 14.4 | 34.6 | 63.1 | 74.6 | 142.5 |
| 2.6 to 5.2 | 8.9 | 78.6 | 207.7 | 315.8 | 473.5 | 416.4 |
| 5.2 to 7.8 | 13.6 | 117.2 | 289.9 | 472.1 | 649.7 | 392.2 |
| 7.8 to 10.3 | 14.4 | 97.4 | 254.7 | 390.9 | 552.3 | 264.1 |
| 10.3 to 12.9 | 10.2 | 58.1 | 151.6 | 240.0 | 345.3 | 141.2 |
| 12.9 to 15.5 | 7.0 | 42.1 | 101.2 | 163.2 | 241.3 | 87.3 |
| 15.5 to 18.1 | 2.2 | 16.0 | 38.3 | 64.3 | 86.5 | 30.0 |
| 18.1 to 20.7 | 3.5 | 24.2 | 55.5 | 91.0 | 130.1 | 39.5 |
| 20.7 to 23.3 | 2.2 | 15.8 | 39.9 | 65.1 | 87.8 | 26.6 |
| 23.3 to 25.8 | 1.8 | 9.5 | 24.0 | 36.8 | 51.0 | 15.5 |
| 25.8 to 28.4 | 1.3 | 5.6 | 14.7 | 24.9 | 33.9 | 9.1 |
| 28.4 to 31.0 | 0.3 | 1.3 | 3.1 | 5.5 | 8.3 | 2.0 |
| 31.0 to 33.6 | 2.2 | 12.6 | 30.6 | 52.1 | 71.6 | 15.0 |
| 33.6 to 36.2 | 1.7 | 8.7 | 21.3 | 35.5 | 49.2 | 9.5 |
| 41.3 to 43.9 | 0.8 | 3.6 | 10.4 | 17.3 | 21.2 | 3.8 |
| 43.9 to 46.5 | 1.6 | 7.4 | 20.1 | 31.1 | 39.5 | 7.1 |
| 49.1 to 51.7 | 0.7 | 3.1 | 9.2 | 14.1 | 18.6 | 3.4 |
| 56.8 to 59.4 | 0.4 | 2.5 | 9.7 | 13.9 | 17.9 | 3.2 |
| 59.4 to 62.0 | 1.1 | 5.5 | 26.3 | 37.4 | 46.0 | 7.9 |
| 62.0 to 64.6 | 0.9 | 4.1 | 18.9 | 27.2 | 36.6 | 6.8 |
| 64.6 to 67.2 | 0.6 | 4.3 | 13.6 | 21.1 | 28.0 | 5.9 |
| 67.2 to 69.8 | 0.8 | 4.2 | 16.8 | 24.4 | 33.8 | 6.5 |
| 69.8 to 72.3 | 0.2 | 1.7 | 9.3 | 11.3 | 19.2 | 3.3 |
| 72.3 to 74.9 | 0.2 | 2.4 | 6.6 | 10.6 | 14.4 | 2.9 |
| 74.9 to 77.5 | 0.0 | 0.5 | 1.2 | 2.4 | 3.9 | 0.7 |
| 77.5 to 80.1 | 0.2 | 2.0 | 5.7 | 9.0 | 12.5 | 2.6 |
| 80.1 to 82.7 | 0.3 | 2.2 | 5.8 | 9.7 | 14.1 | 2.6 |
| 85.3 to 87.8 | 0.0 | 0.0 | 0.0 | 0.0 | 0.0 | 0.0 |
| 87.8 to 90.4 | 0.5 | 1.6 | 6.5 | 10.3 | 13.8 | 2.6 |
| 93.0 to 95.6 | 0.4 | 1.1 | 3.8 | 6.6 | 7.2 | 1.6 |
| 95.6 to 98.2 | 0.2 | 0.5 | 1.7 | 2.8 | 3.6 | 0.8 |
| 103.3 to 105.9 | 0.5 | 1.3 | 5.1 | 8.2 | 10.7 | 1.9 |
| 105.9 to 108.5 | 0.0 | 0.2 | 0.5 | 0.8 | 0.9 | 0.3 |
| 108.5 to 111.1 | 0.6 | 2.2 | 6.4 | 10.9 | 13.1 | 2.8 |
| 111.1 to 113.7 | 0.1 | 0.9 | 1.7 | 3.1 | 4.2 | 1.1 |
| 113.7 to 116.3 | 0.1 | 0.8 | 1.6 | 3.0 | 4.8 | 1.1 |
| 116.3 to 118.9 | 0.0 | 0.1 | 0.1 | 0.3 | 0.4 | 0.1 |
| 118.9 to 121.4 | 0.4 | 2.4 | 4.8 | 8.8 | 12.5 | 2.6 |
| 131.8 to 134.4 | 0.0 | 0.0 | 0.1 | 0.2 | 0.3 | 0.0 |
| 134.4 to 136.9 | 0.2 | 2.2 | 2.9 | 7.4 | 9.3 | 2.1 |
| 136.9 to 139.5 | 0.0 | 0.4 | 0.6 | 1.5 | 1.8 | 0.4 |
| 139.5 to 142.1 | 0.0 | 0.1 | 0.1 | 0.4 | 0.4 | 0.1 |
| 147.3 to 149.9 | 0.2 | 2.6 | 3.4 | 8.6 | 11.0 | 2.4 |
| 149.9 to 152.4 | 0.3 | 3.0 | 4.0 | 9.8 | 12.1 | 2.7 |
| 152.4 to 155.0 | 0.2 | 2.8 | 3.7 | 9.7 | 12.3 | 2.5 |
| 155.0 to 157.6 | 0.2 | 2.0 | 2.5 | 5.9 | 7.4 | 1.6 |
| 157.6 to 160.2 | 0.1 | 1.5 | 2.2 | 5.6 | 7.7 | 1.5 |
| 160.2 to 162.8 | 0.0 | 0.5 | 0.8 | 1.2 | 1.6 | 0.4 |
| 175.7 to 178.3 | 0.1 | 0.7 | 0.9 | 2.0 | 3.1 | 0.5 |
| 178.3 to 180.9 | 0.1 | 1.2 | 1.7 | 3.7 | 5.1 | 0.9 |
| 180.9 to 183.4 | 0.0 | 0.8 | 1.0 | 1.8 | 3.2 | 0.6 |
| 183.4 to 186.0 | 0.1 | 1.7 | 2.1 | 4.2 | 6.9 | 1.3 |
| 186.0 to 188.6 | 0.0 | 0.0 | 0.0 | 0.1 | 0.1 | 0.0 |

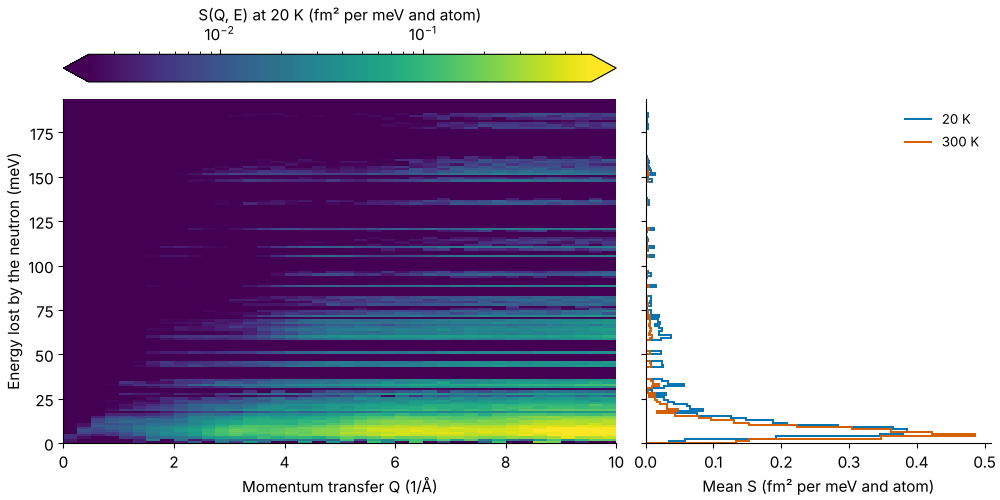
The coherent one-phonon scattering by a powder of S17 at 20 K (left, on a logarithmic scale), and its mean over Q from 2 to 10 1/Å at two temperatures (right). The speckle comes from sampling 100 vectors in each shell of Q.

These are the peaks of the mean spectrum at 20 K. A peak is a bin, 1.29 meV wide, that stands over three combined standard errors above the dip between it and any higher one. The search starts after the first bin that lies wholly above 0.1 THz, and at most the ten highest are listed.

| Energy (meV) | THz | S (fm² per meV and atom) | Standard error of S over ten batches of directions |
| --- | --- | --- | --- |
| 7.1 | 1.72 | 0.3852 | ±0.0073 |
| 18.7 | 4.53 | 0.0850 | ±0.0021 |
| 27.8 | 6.72 | 0.0295 | ±0.0007 |
| 32.9 | 7.97 | 0.0567 | ±0.0015 |
| 43.3 | 10.46 | 0.0263 | ±0.0006 |
| 51.0 | 12.34 | 0.0225 | ±0.0006 |
| 60.1 | 14.53 | 0.0373 | ±0.0004 |
| 63.9 | 15.46 | 0.0240 | ±0.0005 |
| 67.8 | 16.40 | 0.0214 | ±0.0002 |
| 71.7 | 17.34 | 0.0204 | ±0.0005 |

### Limits

As a test, six supercells were drawn from the harmonic phonons' own distribution of displacements, with zero-point motion. This is the rms force that the harmonic constants miss in them, as a share of the whole, at the first of 100, 300 and 600 K where it passes 40%. The test's supercell is smaller than the phonons', and has harmonic constants of its own. A large share need not shift an element's mean frequency much.

| T (K) | All atoms of S17 | B | F | Na | Sb |
| --- | --- | --- | --- | --- | --- |
| 300 | 48% | 31% | 58% | 53% | 33% |

The bars cover the sampling alone. Incoherent scattering, absorption, scattering by several phonons and the modes' widths are left out, as is which Q and E an instrument can reach. With the force constants interpolated between the supercell's own wave vectors, S17 has imaginary modes down to 0.20i THz, which are left out of any sum that meets them. At q = (−1/17, 1/17, −1/17) in the conventional cell's reciprocal axes, interpolation gives 0.20i THz, and a supercell that holds that wave vector gives 0.23 THz. So that mode is an artefact of the interpolation. In S17 48% of the rms force at 300 K isn't harmonic, so its values at that temperature and above are rough. No separate long-range electric term is added to the phonons, so the splitting of longitudinal from transverse optical modes is missing at Γ and rough near it. Neutrons are strongly absorbed by natural B, and that absorption is left out.

## Powder patterns and thermal motion of polymorph S17

DFT here is VASP in r²SCAN+rVV10.

The phonons here are calculated in the learned interatomic potential that was used for the structure search.

A powder pattern is how a laboratory would recognise the phase. The lines' places follow from the cell by Bragg's law, λ = 2d sin θ, and their strengths from the structure factor F = Σ f·exp(−2π² g·U·g)·exp(2πi g·r), summed over the atoms. Here g is the reciprocal vector of length 1/d, r an atom's place, U its tensor of mean square displacements, and f its scattering strength. For X-rays f starts at the atomic number and falls with sin θ/λ, and for neutrons it's a fixed length, which doesn't grow with the atomic number. Both come from standard tables for neutral, natural atoms. The wavelength is set to λ = 1.5406 Å (copper Kα₁) throughout.

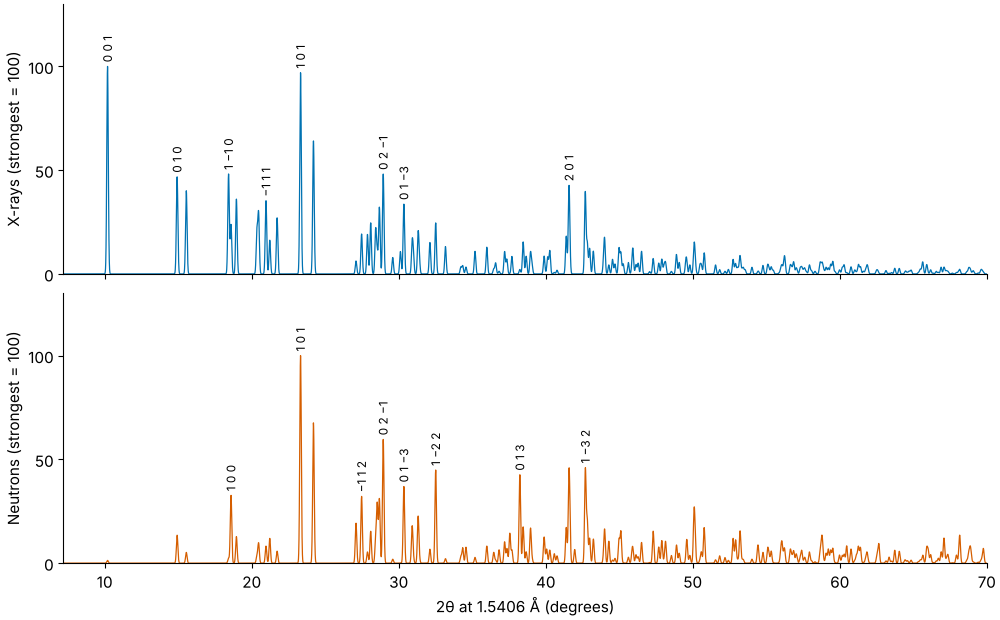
The calculated powder pattern of S17, for X-rays (top) and neutrons (bottom). Lines are given a full width of 0.12°, and some strong peaks are labelled, in the conventional cell of S17, by the reflection that adds the most at their top.

### Polymorph S17

DFT's static cell, in P1, has a = 5.232, b = 6.601 and c = 8.897 Å, with α = 102.4°, β = 98.1° and γ = 112.4°. The thermal strain comes from the learned potential's phonons in twelve strained cells. To first order it is the elastic compliance times Σ E·γ/V, where E is a mode's energy with its zero-point part, γ its Grüneisen tensor and V the volume. At 300 K that gives 1.11%, 0.80% and 2.56% along a, b and c. The cell then has a = 5.289, b = 6.653 and c = 9.123 Å, with α = 101.8°, β = 98.1° and γ = 111.8°, which is 5.4% larger in volume. The fractional coordinates are left as DFT's.

#### Thermal motion

An atom of mass m has U = Σ E·e·e*/(m·ω²), averaged over the mesh's wave vectors and summed over the branches, where E is a mode's energy with its zero-point part and e the atom's part of its eigenvector. These come from the learned potential's harmonic phonons, on a mesh of 12×10×6. A finite mesh misses a little of the longest waves' motion. At 300 K the distinct sites have the following, in Å², with B = 8π²U for the mean.

| Element and Wyckoff letter | x | y | z | Least U | Middle | Greatest | Mean U | B |
| --- | --- | --- | --- | --- | --- | --- | --- | --- |
| B a | 0.1689 | 0.2474 | 0.5945 | 0.0142 | 0.0214 | 0.0280 | 0.0212 | 1.67 |
| B a | 0.7258 | 0.5635 | 0.3082 | 0.0206 | 0.0280 | 0.0369 | 0.0285 | 2.25 |
| B a | 0.9151 | 0.0248 | 0.0628 | 0.0189 | 0.0221 | 0.0288 | 0.0232 | 1.84 |
| B a | 0.8426 | 0.3906 | 0.9597 | 0.0195 | 0.0235 | 0.0335 | 0.0255 | 2.01 |
| F a | 0.7378 | 0.2420 | 0.8104 | 0.0243 | 0.0349 | 0.0459 | 0.0350 | 2.77 |
| F a | 0.1676 | 0.0447 | 0.1446 | 0.0200 | 0.0429 | 0.0632 | 0.0420 | 3.32 |
| F a | 0.9696 | 0.7305 | 0.3108 | 0.0237 | 0.0406 | 0.0737 | 0.0460 | 3.63 |
| F a | 0.8798 | 0.6569 | 0.6079 | 0.0235 | 0.0375 | 0.0526 | 0.0379 | 2.99 |
| F a | 0.4079 | 0.8385 | 0.5644 | 0.0189 | 0.0259 | 0.0456 | 0.0301 | 2.38 |
| F a | 0.8981 | 0.1676 | 0.5054 | 0.0235 | 0.0537 | 0.0830 | 0.0534 | 4.22 |
| F a | 0.9762 | 0.2740 | 0.0645 | 0.0202 | 0.0272 | 0.0524 | 0.0333 | 2.63 |
| F a | 0.6933 | 0.9541 | 0.1327 | 0.0228 | 0.0367 | 0.0603 | 0.0400 | 3.15 |
| F a | 0.8420 | 0.9017 | 0.9047 | 0.0221 | 0.0289 | 0.0551 | 0.0354 | 2.79 |
| F a | 0.0701 | 0.5898 | 0.9751 | 0.0184 | 0.0538 | 0.0632 | 0.0452 | 3.57 |
| F a | 0.7169 | 0.3644 | 0.3131 | 0.0204 | 0.0295 | 0.0633 | 0.0377 | 2.98 |
| F a | 0.3580 | 0.2321 | 0.5073 | 0.0197 | 0.0289 | 0.0703 | 0.0396 | 3.13 |
| F a | 0.1653 | 0.1186 | 0.7095 | 0.0136 | 0.0252 | 0.0457 | 0.0282 | 2.22 |
| F a | 0.4974 | 0.6037 | 0.3031 | 0.0272 | 0.0560 | 0.0595 | 0.0476 | 3.76 |
| F a | 0.2692 | 0.4794 | 0.6925 | 0.0133 | 0.0406 | 0.0721 | 0.0420 | 3.31 |
| F a | 0.6342 | 0.4180 | 0.0271 | 0.0243 | 0.0402 | 0.0855 | 0.0500 | 3.95 |
| Na a | 0.4584 | 0.9770 | 0.3376 | 0.0221 | 0.0250 | 0.0305 | 0.0259 | 2.04 |
| Sb a | 0.2534 | 0.8277 | 0.7459 | 0.0148 | 0.0176 | 0.0242 | 0.0188 | 1.49 |

| T (K) | Mean U of B | Mean U of F | Mean U of Na | Mean U of Sb |
| --- | --- | --- | --- | --- |
| 0 | 0.0043 | 0.0062 | 0.0054 | 0.0019 |
| 100 | 0.0096 | 0.0148 | 0.0100 | 0.0065 |
| 200 | 0.0170 | 0.0273 | 0.0177 | 0.0126 |
| 300 | 0.0246 | 0.0402 | 0.0259 | 0.0188 |
| 400 | 0.0323 | 0.0532 | 0.0342 | 0.0251 |
| 600 | 0.0478 | 0.0794 | 0.0509 | 0.0375 |
| 900 | 0.0713 | 0.1188 | 0.0761 | 0.0562 |

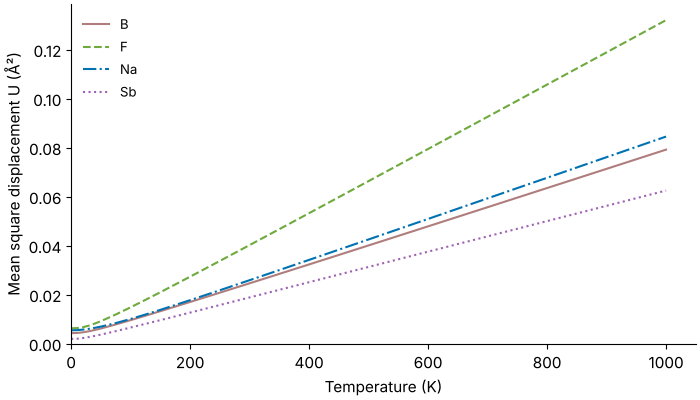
The harmonic mean square displacement along one direction in S17, averaged over directions and over each element's atoms. What remains at 0 K is zero-point motion.

#### The strongest X-ray line, worked through

For 0 0 1, d = 8.6710 Å, so 2θ = 10.19° and sin θ/λ = 0.0577 per Å. Each element's sum is over its atoms in the calculated cell of 22, and holds their phases and thermal factors.

| Element | f (electrons) | Sum, real part | Imaginary part |
| --- | --- | --- | --- |
| B | 4.64 | 0.701 | 0.504 |
| F | 8.76 | −0.009 | 0.220 |
| Na | 10.46 | −0.519 | 0.846 |
| Sb | 49.59 | −0.026 | −0.995 |

Adding f times each sum gives |F| = 36.4 electrons. The line's strength is |F|² times the number of equivalent reflections, 2, times the Lorentz and polarisation factor (1 + cos²2θ)/(sin²θ·cos θ) = 250.4. Neutrons have the same form without the factor 1 + cos²2θ.

#### Lines

From 2θ = 3.1° to 70°, 223 distinct reflections reach 1% of the strongest for X-rays or for neutrons. These are the 150 strongest. Reflections that overlap are listed apart.

| h k l | d (Å) | 2θ (°) | Equivalents | X-ray F (electrons) | X-ray strength (strongest = 100) | Neutron F (fm) | Neutron strength (strongest = 100) |
| --- | --- | --- | --- | --- | --- | --- | --- |
| 0 0 1 | 8.6710 | 10.19 | 2 | 36.4 | 100.0 | 2.2 | 1.3 |
| 0 1 0 | 5.9304 | 14.93 | 2 | 36.6 | 46.8 | 10.2 | 13.5 |
| 0 1 −1 | 5.6935 | 15.55 | 2 | 35.4 | 40.1 | 6.6 | 5.2 |
| 1 −1 0 | 4.8114 | 18.43 | 2 | 46.1 | 48.0 | 5.2 | 2.3 |
| 1 0 0 | 4.7685 | 18.59 | 2 | 32.6 | 23.6 | 19.7 | 32.7 |
| 1 0 −1 | 4.6772 | 18.96 | 2 | 41.1 | 36.0 | 12.6 | 12.8 |
| 0 1 1 | 4.3594 | 20.35 | 2 | 33.0 | 20.1 | 7.0 | 3.4 |
| 0 0 2 | 4.3355 | 20.47 | 2 | 39.6 | 28.6 | 11.7 | 9.6 |
| −1 1 1 | 4.2327 | 20.97 | 2 | 45.1 | 35.3 | 11.1 | 8.2 |
| 1 −1 1 | 4.1820 | 21.23 | 2 | 31.0 | 16.3 | 13.6 | 11.9 |
| 0 1 −2 | 4.0871 | 21.73 | 2 | 41.0 | 27.0 | 9.6 | 5.8 |
| 1 0 1 | 3.8112 | 23.32 | 2 | 83.5 | 96.9 | 43.0 | 100.0 |
| 1 0 −2 | 3.6749 | 24.20 | 2 | 70.6 | 64.1 | 36.6 | 67.6 |
| 1 1 −1 | 3.2884 | 27.09 | 2 | 24.8 | 6.3 | 21.8 | 19.2 |
| −1 1 2 | 3.2438 | 27.47 | 2 | 44.2 | 19.2 | 28.5 | 32.2 |
| 1 −1 2 | 3.1983 | 27.87 | 2 | 44.7 | 19.0 | 11.9 | 5.4 |
| 1 −2 0 | 3.1737 | 28.09 | 2 | 51.2 | 24.6 | 20.1 | 15.3 |
| 1 1 0 | 3.1369 | 28.43 | 2 | 48.0 | 21.1 | 17.2 | 11.0 |
| 1 −2 1 | 3.1253 | 28.54 | 2 | 33.5 | 10.2 | 27.5 | 27.7 |
| 0 1 2 | 3.1098 | 28.68 | 2 | 59.7 | 32.0 | 29.0 | 30.7 |
| 0 2 −1 | 3.0822 | 28.95 | 2 | 73.9 | 48.1 | 40.8 | 59.6 |
| 1 1 −2 | 3.0161 | 29.59 | 2 | 30.7 | 7.9 | 7.4 | 1.9 |
| 0 2 0 | 2.9652 | 30.11 | 2 | 36.5 | 10.8 | 1.5 | 0.1 |
| 0 1 −3 | 2.9427 | 30.35 | 2 | 65.0 | 33.6 | 33.6 | 36.9 |
| 0 0 3 | 2.8903 | 30.91 | 2 | 43.2 | 14.3 | 23.5 | 17.5 |
| 1 0 2 | 2.8830 | 30.99 | 2 | 33.5 | 8.5 | 7.8 | 1.9 |
| −1 2 1 | 2.8538 | 31.32 | 2 | 50.3 | 18.8 | 26.8 | 22.1 |
| 0 2 −2 | 2.8468 | 31.40 | 2 | 29.0 | 6.2 | 7.8 | 1.8 |
| 1 0 −3 | 2.7844 | 32.12 | 2 | 46.4 | 15.1 | 15.1 | 6.7 |
| 1 −2 2 | 2.7516 | 32.51 | 2 | 59.9 | 24.6 | 39.5 | 44.9 |
| 1 1 1 | 2.6980 | 33.18 | 2 | 44.8 | 13.2 | 8.9 | 2.2 |
| −2 1 1 | 2.6085 | 34.35 | 2 | 25.4 | 3.9 | 16.8 | 7.3 |
| 0 2 1 | 2.5923 | 34.57 | 2 | 23.5 | 3.3 | 17.3 | 7.7 |
| 1 1 −3 | 2.5484 | 35.19 | 2 | 43.4 | 10.9 | 10.6 | 2.8 |
| −1 1 3 | 2.4933 | 35.99 | 2 | 48.4 | 12.9 | 18.6 | 8.2 |
| 1 −1 3 | 2.4622 | 36.46 | 2 | 21.1 | 2.4 | 14.9 | 5.2 |
| 2 0 −1 | 2.4538 | 36.59 | 2 | 31.6 | 5.3 | 7.9 | 1.4 |
| 0 2 −3 | 2.4388 | 36.82 | 2 | 15.7 | 1.3 | 16.8 | 6.4 |
| 2 −1 1 | 2.4150 | 37.20 | 2 | 45.8 | 10.7 | 21.4 | 10.3 |
| 2 −2 0 | 2.4057 | 37.35 | 2 | 32.3 | 5.3 | 3.5 | 0.3 |
| −1 2 2 | 2.4050 | 37.36 | 2 | 19.2 | 1.9 | 17.4 | 6.7 |
| −2 1 2 | 2.3930 | 37.55 | 2 | 5.6 | 0.2 | 25.5 | 14.3 |
| 2 0 0 | 2.3842 | 37.70 | 2 | 41.3 | 8.5 | 16.8 | 6.2 |
| 0 1 3 | 2.3519 | 38.24 | 2 | 21.2 | 2.2 | 44.7 | 42.6 |
| 2 0 −2 | 2.3386 | 38.46 | 2 | 57.0 | 15.4 | 28.8 | 17.5 |
| −2 2 1 | 2.3267 | 38.67 | 2 | 42.6 | 8.5 | 16.2 | 5.5 |
| 2 −2 1 | 2.3097 | 38.96 | 2 | 46.9 | 10.2 | 28.4 | 16.6 |
| 1 −2 3 | 2.3040 | 39.06 | 2 | 30.7 | 4.3 | 9.9 | 2.0 |
| 1 2 −1 | 2.2582 | 39.89 | 2 | 44.3 | 8.6 | 25.2 | 12.6 |
| 0 1 −4 | 2.2490 | 40.06 | 2 | 9.7 | 0.4 | 18.3 | 6.6 |
| 1 0 3 | 2.2452 | 40.13 | 2 | 42.8 | 7.9 | 5.2 | 0.5 |
| 1 1 2 | 2.2376 | 40.27 | 2 | 51.1 | 11.2 | 18.0 | 6.3 |
| 1 2 −2 | 2.2213 | 40.58 | 2 | 13.0 | 0.7 | 15.4 | 4.5 |
| 1 −3 1 | 2.2116 | 40.77 | 2 | 20.8 | 1.8 | 13.6 | 3.5 |
| 1 0 −4 | 2.1795 | 41.39 | 2 | 62.3 | 15.7 | 28.4 | 15.0 |
| 1 −3 0 | 2.1707 | 41.57 | 2 | 60.1 | 14.4 | 30.5 | 17.1 |
| 2 0 1 | 2.1701 | 41.58 | 2 | 76.8 | 23.6 | 31.9 | 18.7 |
| 0 0 4 | 2.1677 | 41.63 | 2 | 44.0 | 7.7 | 29.1 | 15.6 |
| 1 2 0 | 2.1510 | 41.97 | 2 | 4.2 | 0.1 | 19.1 | 6.6 |
| 1 −3 2 | 2.1164 | 42.69 | 2 | 79.4 | 23.7 | 36.5 | 23.4 |
| −2 2 2 | 2.1164 | 42.69 | 2 | 64.4 | 15.6 | 29.2 | 14.9 |
| 2 −1 2 | 2.1147 | 42.72 | 2 | 2.6 | 0.0 | 22.2 | 8.6 |
| 1 1 −4 | 2.1099 | 42.83 | 2 | 62.5 | 14.6 | 33.6 | 19.7 |
| 2 0 −3 | 2.1025 | 42.98 | 2 | 57.5 | 12.3 | 26.3 | 11.9 |
| 2 −2 2 | 2.0910 | 43.23 | 2 | 50.5 | 9.3 | 19.4 | 6.4 |
| −2 1 3 | 2.0903 | 43.25 | 2 | 21.7 | 1.7 | 17.6 | 5.3 |
| 1 2 −3 | 2.0592 | 43.93 | 2 | 38.1 | 5.1 | 11.7 | 2.3 |
| 0 3 −1 | 2.0561 | 44.00 | 2 | 66.2 | 15.4 | 30.6 | 15.5 |
| 0 2 −4 | 2.0435 | 44.29 | 2 | 35.4 | 4.3 | 25.4 | 10.6 |
| 2 1 −1 | 2.0325 | 44.54 | 2 | 45.3 | 7.0 | 9.5 | 1.5 |
| 0 3 −2 | 2.0253 | 44.71 | 2 | 37.4 | 4.8 | 11.9 | 2.3 |
| −1 3 1 | 2.0136 | 44.98 | 2 | 60.5 | 12.3 | 26.5 | 11.2 |
| 2 1 −2 | 2.0083 | 45.11 | 2 | 54.9 | 10.0 | 30.8 | 15.1 |
| −1 2 3 | 2.0016 | 45.27 | 2 | 38.3 | 4.8 | 3.0 | 0.1 |
| −1 1 4 | 1.9870 | 45.62 | 2 | 41.2 | 5.5 | 13.5 | 2.8 |
| 0 3 0 | 1.9768 | 45.87 | 2 | 29.3 | 2.7 | 16.2 | 4.1 |
| 2 −3 0 | 1.9744 | 45.93 | 2 | 58.7 | 11.0 | 18.9 | 5.5 |
| 1 −1 4 | 1.9660 | 46.14 | 2 | 37.7 | 4.5 | 16.2 | 4.0 |
| 2 −3 1 | 1.9600 | 46.28 | 2 | 40.5 | 5.1 | 14.1 | 3.0 |
| 2 1 0 | 1.9508 | 46.52 | 2 | 25.0 | 1.9 | 18.4 | 5.1 |
| 1 2 1 | 1.9508 | 46.52 | 2 | 53.7 | 9.0 | 18.0 | 4.9 |
| 1 −2 4 | 1.9200 | 47.31 | 2 | 49.9 | 7.4 | 32.4 | 15.4 |
| 2 0 2 | 1.9056 | 47.69 | 2 | 42.3 | 5.2 | 23.2 | 7.8 |
| 0 3 −3 | 1.8978 | 47.89 | 2 | 49.6 | 7.2 | 27.5 | 10.9 |
| −2 3 1 | 1.8920 | 48.05 | 2 | 37.5 | 4.0 | 9.6 | 1.3 |
| 2 1 −3 | 1.8884 | 48.15 | 2 | 42.6 | 5.2 | 26.9 | 10.3 |
| 0 1 4 | 1.8739 | 48.54 | 2 | 20.9 | 1.2 | 16.2 | 3.7 |
| −2 2 3 | 1.8621 | 48.87 | 2 | 35.2 | 3.4 | 9.7 | 1.3 |
| 1 1 3 | 1.8612 | 48.90 | 2 | 47.4 | 6.2 | 23.4 | 7.6 |
| 2 −3 2 | 1.8548 | 49.08 | 2 | 45.0 | 5.6 | 18.6 | 4.8 |
| 1 2 −4 | 1.8393 | 49.52 | 2 | 35.4 | 3.4 | 3.9 | 0.2 |
| 2 0 −4 | 1.8375 | 49.57 | 2 | 43.5 | 5.1 | 17.6 | 4.2 |
| 2 −2 3 | 1.8362 | 49.61 | 2 | 21.6 | 1.2 | 24.0 | 7.8 |
| 0 2 3 | 1.8296 | 49.80 | 2 | 40.5 | 4.4 | 16.7 | 3.7 |
| 0 3 1 | 1.8201 | 50.08 | 2 | 55.5 | 8.1 | 33.1 | 14.6 |
| 2 −1 3 | 1.8186 | 50.12 | 2 | 55.3 | 8.0 | 32.7 | 14.3 |
| 1 0 4 | 1.8165 | 50.18 | 2 | 33.0 | 2.8 | 16.5 | 3.6 |
| 0 1 −5 | 1.8062 | 50.49 | 2 | 39.5 | 4.0 | 9.9 | 1.3 |
| −1 3 2 | 1.8030 | 50.58 | 2 | 39.5 | 4.0 | 20.0 | 5.3 |
| −2 1 4 | 1.7968 | 50.77 | 2 | 54.5 | 7.6 | 33.5 | 14.6 |
| 1 0 −5 | 1.7715 | 51.55 | 2 | 42.0 | 4.3 | 11.2 | 1.6 |
| 1 1 −5 | 1.7626 | 51.83 | 2 | 29.2 | 2.1 | 16.7 | 3.5 |
| 0 0 5 | 1.7342 | 52.74 | 2 | 54.8 | 7.0 | 31.2 | 11.9 |
| −3 2 1 | 1.7287 | 52.92 | 2 | 33.0 | 2.5 | 26.7 | 8.7 |
| 0 3 −4 | 1.7198 | 53.22 | 2 | 59.4 | 8.0 | 35.7 | 15.3 |
| 1 3 −2 | 1.6848 | 54.41 | 2 | 14.8 | 0.5 | 22.4 | 5.8 |
| −1 2 4 | 1.6833 | 54.46 | 2 | 22.2 | 1.1 | 18.8 | 4.1 |
| 1 3 −1 | 1.6746 | 54.77 | 2 | 43.8 | 4.1 | 21.3 | 5.2 |
| 3 −2 1 | 1.6656 | 55.10 | 2 | 44.5 | 4.2 | 24.6 | 6.9 |
| −3 2 2 | 1.6630 | 55.19 | 2 | 32.9 | 2.3 | 17.5 | 3.5 |
| 1 −4 1 | 1.6589 | 55.34 | 2 | 40.3 | 3.4 | 22.6 | 5.8 |
| 1 −4 2 | 1.6411 | 55.99 | 2 | 33.9 | 2.3 | 21.8 | 5.3 |
| −1 1 5 | 1.6389 | 56.07 | 2 | 41.7 | 3.5 | 28.2 | 8.8 |
| 3 0 −1 | 1.6343 | 56.24 | 2 | 39.7 | 3.2 | 19.7 | 4.3 |
| 1 −1 5 | 1.6241 | 56.63 | 2 | 40.3 | 3.2 | 21.7 | 5.1 |
| 1 −4 0 | 1.6179 | 56.87 | 2 | 38.1 | 2.8 | 19.4 | 4.1 |
| 2 1 2 | 1.6137 | 57.02 | 2 | 34.6 | 2.3 | 18.7 | 3.8 |
| 3 −3 0 | 1.6038 | 57.41 | 2 | 39.7 | 3.0 | 23.3 | 5.8 |
| −1 3 3 | 1.5907 | 57.93 | 2 | 43.3 | 3.5 | 21.9 | 5.1 |
| −2 3 3 | 1.5717 | 58.69 | 2 | 38.4 | 2.7 | 19.3 | 3.9 |
| 1 −4 3 | 1.5697 | 58.78 | 2 | 40.3 | 3.0 | 29.5 | 9.0 |
| 2 2 0 | 1.5684 | 58.83 | 2 | 41.6 | 3.2 | 23.3 | 5.6 |
| 2 −4 2 | 1.5627 | 59.07 | 2 | 42.0 | 3.2 | 21.5 | 4.7 |
| 3 0 −3 | 1.5591 | 59.22 | 2 | 40.1 | 2.9 | 25.7 | 6.7 |
| 0 1 5 | 1.5516 | 59.53 | 2 | 49.3 | 4.3 | 20.2 | 4.1 |
| 0 4 −2 | 1.5411 | 59.98 | 2 | 33.6 | 2.0 | 19.8 | 3.9 |
| 1 3 −4 | 1.5367 | 60.17 | 2 | 41.1 | 2.9 | 19.1 | 3.6 |
| 2 1 −5 | 1.5336 | 60.30 | 2 | 33.5 | 1.9 | 18.6 | 3.4 |
| −1 4 1 | 1.5297 | 60.47 | 2 | 19.6 | 0.7 | 29.1 | 8.3 |
| 2 −3 4 | 1.5228 | 60.78 | 2 | 34.8 | 2.1 | 20.0 | 3.9 |
| 1 2 3 | 1.5147 | 61.13 | 2 | 22.2 | 0.8 | 19.7 | 3.8 |
| 3 −1 2 | 1.5120 | 61.26 | 2 | 39.7 | 2.6 | 26.6 | 6.8 |
| 1 −3 5 | 1.5087 | 61.40 | 2 | 38.9 | 2.5 | 27.2 | 7.1 |
| 1 3 1 | 1.4990 | 61.85 | 2 | 42.9 | 3.0 | 21.0 | 4.2 |
| −3 1 4 | 1.4839 | 62.54 | 2 | 25.5 | 1.0 | 19.9 | 3.7 |
| 2 −4 3 | 1.4815 | 62.66 | 2 | 4.0 | 0.0 | 31.1 | 9.1 |
| 3 0 −4 | 1.4589 | 63.74 | 2 | 42.3 | 2.7 | 26.1 | 6.2 |
| 3 1 −2 | 1.4526 | 64.05 | 2 | 37.3 | 2.1 | 24.1 | 5.2 |
| 1 3 −5 | 1.4157 | 65.93 | 2 | 34.3 | 1.7 | 20.7 | 3.7 |
| 3 −4 0 | 1.4140 | 66.02 | 2 | 12.2 | 0.2 | 25.0 | 5.4 |
| −3 3 3 | 1.4109 | 66.18 | 2 | 37.6 | 2.0 | 21.7 | 4.1 |
| 2 −2 5 | 1.3974 | 66.90 | 2 | 26.0 | 0.9 | 20.1 | 3.4 |
| 2 2 −5 | 1.3941 | 67.08 | 2 | 18.6 | 0.5 | 24.8 | 5.2 |
| 3 −3 3 | 1.3940 | 67.09 | 2 | 44.8 | 2.7 | 28.3 | 6.8 |
| 1 −1 6 | 1.3787 | 67.93 | 2 | 22.5 | 0.7 | 21.5 | 3.9 |
| 1 3 2 | 1.3747 | 68.16 | 2 | 38.7 | 2.0 | 38.7 | 12.4 |
| 2 1 −6 | 1.3640 | 68.77 | 2 | 45.2 | 2.7 | 23.7 | 4.6 |
| 0 3 −6 | 1.3624 | 68.86 | 2 | 40.4 | 2.1 | 27.0 | 6.0 |
| 2 −1 5 | 1.3612 | 68.93 | 2 | 18.4 | 0.4 | 20.3 | 3.4 |
| −2 1 6 | 1.3469 | 69.77 | 2 | 25.5 | 0.8 | 28.8 | 6.7 |

### Limits

As a test, six supercells were drawn from the harmonic phonons' own distribution of displacements, with zero-point motion. This is the rms force that the harmonic constants miss in them, as a share of the whole, at the first of 100, 300 and 600 K where it passes 40%. The test's supercell is smaller than the phonons', and has harmonic constants of its own. A large share need not shift an element's mean frequency much.

| T (K) | All atoms of S17 | B | F | Na | Sb |
| --- | --- | --- | --- | --- | --- |
| 300 | 48% | 31% | 58% | 53% | 33% |

Texture, absorption, anomalous scattering and diffuse scattering are left out. Neutrons are strongly absorbed by natural B, and that absorption is left out. With the force constants interpolated between the supercell's own wave vectors, S17 has imaginary modes down to 0.20i THz, which are left out of any sum that meets them. At q = (−1/17, 1/17, −1/17) in the conventional cell's reciprocal axes, interpolation gives 0.20i THz, and a supercell that holds that wave vector gives 0.23 THz. So that mode is an artefact of the interpolation. In S17 48% of the rms force at 300 K isn't harmonic, so its values at that temperature and above are rough. No separate long-range electric term is added to the phonons, so the splitting of longitudinal from transverse optical modes is missing at Γ and rough near it.

## Local structure and the atoms' vibrations of polymorph S17

The phonons here are calculated in the learned interatomic potential that was used for the structure search.

Total scattering and X-ray absorption fine structure see distances between atoms, blurred by vibration. Neighbours tend to move together, so the blur is less than their separate motions would give. For two atoms joined by the unit vector d, the mean square relative displacement is σ² = d·U₁·d + d·U₂·d − 2⟨(d·u₁)(d·u₂)⟩, where U is an atom's own mean square displacement and the last term is summed over all the phonons with their phases.

### Polymorph S17

The phonons are the learned potential's, from a supercell of 2772 atoms and a mesh of 12×10×6 wave vectors. Distances are those of its static structure, with no thermal expansion.

#### Near contacts

Each row is a set of contacts that symmetry makes equal, in the first shell of its two elements. Two elements are listed if their shortest distance is within 1.25 times the larger of their nearest-neighbour distances. A shell ends at the widest gap in their distances that begins within 1.35 times the shortest. σ² is in Å². The last column is the share of the two atoms' separate motion at 300 K that their moving together removes.

| Pair | Length (Å) | In the primitive cell | σ² at 20 K | σ² at 100 K | σ² at 200 K | σ² at 300 K | σ² at 450 K | σ² at 600 K | Correlation |
| --- | --- | --- | --- | --- | --- | --- | --- | --- | --- |
| B–F | 1.305 | 1 | 0.0018 | 0.0018 | 0.0018 | 0.0018 | 0.0019 | 0.0020 | 96% |
| B–F | 1.312 | 1 | 0.0018 | 0.0018 | 0.0018 | 0.0019 | 0.0019 | 0.0021 | 97% |
| B–F | 1.315 | 1 | 0.0018 | 0.0018 | 0.0019 | 0.0019 | 0.0019 | 0.0021 | 97% |
| B–F | 1.355 | 1 | 0.0021 | 0.0021 | 0.0022 | 0.0022 | 0.0023 | 0.0026 | 96% |
| B–F | 1.357 | 1 | 0.0021 | 0.0021 | 0.0022 | 0.0022 | 0.0023 | 0.0025 | 96% |
| B–F | 1.357 | 1 | 0.0021 | 0.0021 | 0.0021 | 0.0022 | 0.0023 | 0.0025 | 95% |
| B–F | 1.359 | 1 | 0.0021 | 0.0021 | 0.0022 | 0.0022 | 0.0023 | 0.0025 | 95% |
| B–F | 1.359 | 1 | 0.0022 | 0.0022 | 0.0022 | 0.0023 | 0.0024 | 0.0026 | 96% |
| B–F | 1.362 | 1 | 0.0022 | 0.0022 | 0.0022 | 0.0022 | 0.0024 | 0.0026 | 95% |
| B–F | 1.362 | 1 | 0.0022 | 0.0022 | 0.0022 | 0.0023 | 0.0024 | 0.0027 | 95% |
| B–F | 1.371 | 1 | 0.0023 | 0.0023 | 0.0023 | 0.0024 | 0.0025 | 0.0028 | 95% |
| B–F | 1.424 | 1 | 0.0028 | 0.0028 | 0.0029 | 0.0031 | 0.0036 | 0.0042 | 92% |
| B–F | 1.454 | 1 | 0.0031 | 0.0031 | 0.0033 | 0.0036 | 0.0041 | 0.0049 | 90% |
| B–F | 1.535 | 1 | 0.0041 | 0.0042 | 0.0045 | 0.0051 | 0.0064 | 0.0079 | 88% |
| B–F | 1.556 | 1 | 0.0044 | 0.0046 | 0.0050 | 0.0058 | 0.0074 | 0.0091 | 87% |
| Na–F | 2.285 | 1 | 0.0065 | 0.0081 | 0.0124 | 0.0173 | 0.0250 | 0.0329 | 69% |
| Na–F | 2.289 | 1 | 0.0067 | 0.0081 | 0.0121 | 0.0168 | 0.0243 | 0.0319 | 64% |
| Na–F | 2.371 | 1 | 0.0074 | 0.0104 | 0.0168 | 0.0239 | 0.0349 | 0.0460 | 49% |
| Na–F | 2.395 | 1 | 0.0080 | 0.0115 | 0.0189 | 0.0270 | 0.0396 | 0.0523 | 44% |
| Na–F | 2.452 | 1 | 0.0087 | 0.0130 | 0.0218 | 0.0312 | 0.0458 | 0.0606 | 34% |
| Na–F | 2.454 | 1 | 0.0087 | 0.0127 | 0.0213 | 0.0306 | 0.0449 | 0.0594 | 40% |
| Na–F | 2.468 | 1 | 0.0084 | 0.0128 | 0.0215 | 0.0309 | 0.0454 | 0.0601 | 47% |
| Na–F | 2.510 | 1 | 0.0104 | 0.0173 | 0.0301 | 0.0437 | 0.0646 | 0.0857 | 31% |
| Sb–F | 1.887 | 1 | 0.0016 | 0.0017 | 0.0017 | 0.0019 | 0.0022 | 0.0027 | 96% |
| Sb–F | 1.888 | 1 | 0.0016 | 0.0016 | 0.0017 | 0.0018 | 0.0022 | 0.0027 | 95% |
| Sb–F | 2.199 | 1 | 0.0035 | 0.0043 | 0.0062 | 0.0085 | 0.0121 | 0.0158 | 71% |
| Sb–F | 2.292 | 1 | 0.0038 | 0.0051 | 0.0079 | 0.0110 | 0.0159 | 0.0209 | 61% |

Where a shell is narrow, a measurement sees its thermal σ² and the static variance of its lengths added together. By kind, and split at any gap of over 0.2 Å, these are:

| Pair | Contacts in the primitive cell | Mean length (Å) | Static variance (Å²) | Thermal σ² at 20 K (Å²) | At 300 K | Range of lengths (Å) | Range of σ² at 300 K |
| --- | --- | --- | --- | --- | --- | --- | --- |
| B–F | 15 | 1.386 | 0.0053 | 0.0025 | 0.0027 | 1.305 to 1.556 | 0.0018 to 0.0058 |
| Na–F | 8 | 2.403 | 0.0061 | 0.0081 | 0.0277 | 2.285 to 2.510 | 0.0168 to 0.0437 |
| Sb–F from 1.89 Å | 2 | 1.887 | 0.0000 | 0.0016 | 0.0019 | 1.887 to 1.888 | 0.0018 to 0.0019 |
| Sb–F from 2.20 Å | 2 | 2.245 | 0.0022 | 0.0036 | 0.0097 | 2.199 to 2.292 | 0.0085 to 0.0110 |

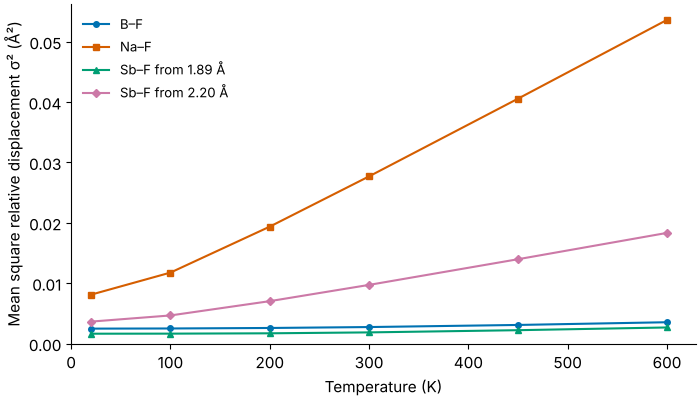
The mean σ² of each kind of near contact in S17. A stiff bond has a small value that rises slowly.

#### Pair distribution

Every pair within 13.5 Å adds a Gaussian of variance σ² at its distance. With ρᵢⱼ(r) the pairs of two elements per Å and per atom, each counted from both of its atoms, ρ the atoms per Å³ and w an element's weight, G(r) = Σ wᵢ·wⱼ·ρᵢⱼ(r)/(⟨w⟩²·r) − 4πr·ρ. Here ρ = 1/12.738. For X-rays w is taken as the atomic number, and for neutrons it is the natural element's scattering length in pymatgen's table. At 300 K, in 1/Å²:

| r (Å) | X-rays | neutrons |
| --- | --- | --- |
| 1.20 | −1.14 | −1.09 |
| 1.30 | 0.44 | 2.73 |
| 1.40 | 0.37 | 2.69 |
| 1.50 | −1.02 | −0.42 |
| 1.60 | −1.37 | −1.10 |
| 1.70 | −1.65 | −1.61 |
| 1.80 | −1.26 | −1.65 |
| 1.90 | 1.84 | −0.97 |
| 2.00 | −1.70 | −1.87 |
| 2.10 | −1.22 | −1.66 |
| 2.20 | 1.28 | 0.93 |
| 2.30 | 3.23 | 3.75 |
| 2.40 | −0.19 | −0.26 |
| 2.50 | −1.12 | −1.14 |
| 2.60 | −0.74 | −0.61 |
| 2.70 | −0.16 | −0.02 |
| 2.80 | 0.11 | 0.20 |
| 2.90 | −0.04 | 0.01 |
| 3.00 | −0.45 | −0.30 |
| 3.10 | −0.86 | −0.47 |
| 3.20 | −1.13 | −0.50 |
| 3.30 | −1.17 | −0.40 |
| 3.40 | −0.94 | −0.20 |
| 3.50 | −0.64 | −0.07 |
| 3.60 | −0.37 | −0.02 |
| 3.70 | −0.08 | 0.06 |
| 3.80 | 0.11 | 0.10 |
| 3.90 | 0.23 | 0.06 |
| 4.00 | 0.41 | 0.13 |
| 4.10 | 0.63 | 0.27 |
| 4.20 | 0.85 | 0.43 |
| 4.30 | 1.12 | 0.67 |
| 4.40 | 1.34 | 0.91 |
| 4.50 | 1.12 | 0.89 |
| 4.60 | 0.54 | 0.57 |
| 4.70 | −0.01 | 0.17 |
| 4.80 | −0.32 | −0.12 |
| 4.90 | −0.34 | −0.25 |
| 5.00 | −0.14 | −0.25 |
| 5.10 | 0.16 | −0.16 |
| 5.20 | 0.39 | 0.00 |
| 5.30 | 0.41 | 0.18 |
| 5.40 | 0.22 | 0.30 |
| 5.50 | −0.07 | 0.28 |
| 5.60 | −0.39 | 0.08 |
| 5.70 | −0.73 | −0.27 |
| 5.80 | −1.07 | −0.65 |
| 5.90 | −1.31 | −0.89 |
| 6.00 | −1.34 | −0.93 |
| 6.10 | −1.15 | −0.80 |
| 6.20 | −0.77 | −0.53 |
| 6.30 | −0.29 | −0.18 |
| 6.40 | 0.36 | 0.23 |
| 6.50 | 1.34 | 0.64 |
| 6.60 | 2.25 | 0.91 |
| 6.70 | 2.31 | 0.90 |
| 6.80 | 1.66 | 0.62 |
| 6.90 | 0.85 | 0.25 |
| 7.00 | 0.09 | −0.05 |
| 7.10 | −0.46 | −0.20 |
| 7.20 | −0.70 | −0.17 |
| 7.30 | −0.68 | −0.03 |
| 7.40 | −0.57 | 0.11 |
| 7.50 | −0.46 | 0.20 |
| 7.60 | −0.43 | 0.20 |
| 7.70 | −0.47 | 0.14 |
| 7.80 | −0.53 | 0.03 |
| 7.90 | −0.55 | −0.08 |
| 8.00 | −0.54 | −0.17 |

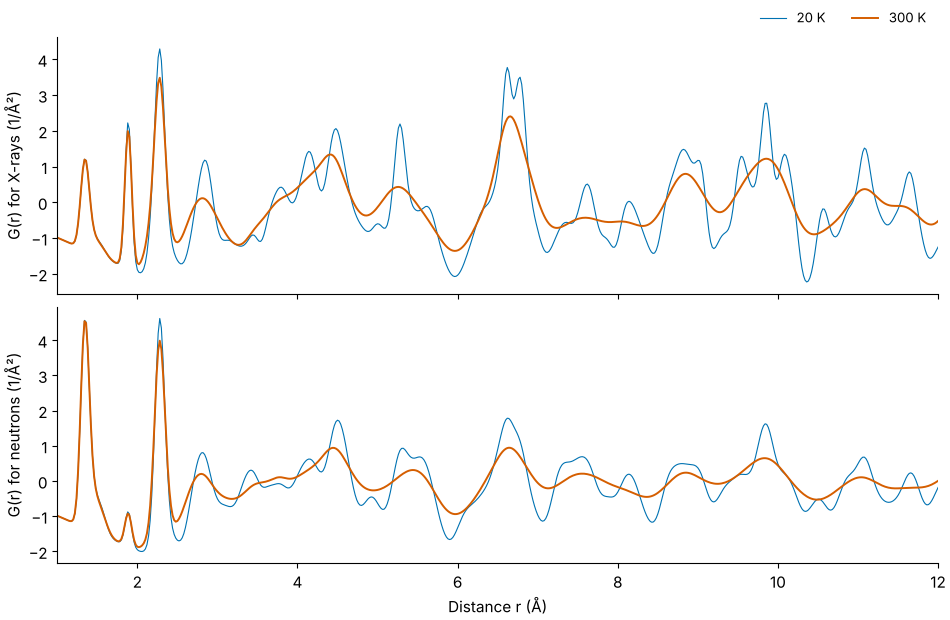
The reduced pair distribution function of S17 at 20 and 300 K, weighted for X-rays and for neutrons. The peaks' widths come from harmonic vibration alone, with no instrument's blur.

#### Kinetic energies and isotopes

An atom's kinetic energy K is half of its share of every mode's energy, and its mean force constant is its mass times its mean square angular frequency. K exceeds the classical 3kT/2 by an amount that, when hot, goes as the force constant over the mass, so among one element's sites the stiffest draws the heavy isotopes most. Modes too soft to count elsewhere are given their classical energy here. For a nominal isotope one unit heavier than the element's mean mass m, whether or not it has one, ln β = (K/kT − 3/2)/(m + 1), to first order in the mass. For the first site below at 300 K that is (90.414/25.852 − 1.5)/(10.81 + 1) = 169.13×10⁻³. Between two phases at equilibrium the difference of their 1000 ln β is the vibrational part of the fractionation, per thousand. In the heaviest elements the nucleus's size matters more.

| Element | Atoms | Nearest neighbour (Å) | K at 20 K (meV) | K at 300 K | K at 600 K | Force constant (N/m) | 1000 ln β at 300 K | At 600 K |
| --- | --- | --- | --- | --- | --- | --- | --- | --- |
| B | 1 | 1.357 | 85.270 | 90.414 | 109.785 | 614 | 169.13 | 52.78 |
| B | 1 | 1.305 | 87.543 | 95.379 | 115.362 | 760 | 185.39 | 61.91 |
| B | 1 | 1.357 | 84.194 | 90.171 | 110.057 | 625 | 168.33 | 53.23 |
| B | 1 | 1.355 | 83.867 | 90.090 | 110.133 | 628 | 168.06 | 53.35 |
| F | 1 | 1.359 | 33.976 | 52.638 | 85.586 | 259 | 26.81 | 7.77 |
| F | 1 | 1.357 | 33.578 | 52.581 | 85.587 | 260 | 26.70 | 7.77 |
| F | 1 | 1.315 | 32.719 | 53.317 | 86.337 | 292 | 28.12 | 8.49 |
| F | 1 | 1.887 | 27.817 | 47.976 | 82.561 | 156 | 17.79 | 4.84 |
| F | 1 | 1.888 | 28.485 | 48.152 | 82.654 | 159 | 18.13 | 4.93 |
| F | 1 | 1.357 | 33.136 | 52.646 | 85.637 | 262 | 26.82 | 7.82 |
| F | 1 | 1.535 | 35.506 | 51.764 | 84.619 | 220 | 25.12 | 6.83 |
| F | 1 | 1.362 | 32.841 | 52.254 | 85.370 | 252 | 26.07 | 7.56 |
| F | 1 | 1.371 | 33.462 | 52.127 | 85.219 | 246 | 25.82 | 7.41 |
| F | 1 | 1.355 | 33.315 | 52.451 | 85.508 | 257 | 26.45 | 7.69 |
| F | 1 | 1.305 | 34.100 | 53.937 | 86.773 | 308 | 29.32 | 8.91 |
| F | 1 | 1.359 | 33.764 | 52.778 | 85.699 | 263 | 27.08 | 7.88 |
| F | 1 | 1.454 | 32.368 | 50.013 | 83.680 | 191 | 21.73 | 5.92 |
| F | 1 | 1.312 | 32.279 | 53.314 | 86.369 | 293 | 28.12 | 8.52 |
| F | 1 | 1.424 | 31.094 | 49.975 | 83.749 | 194 | 21.66 | 5.99 |
| F | 1 | 1.362 | 33.307 | 52.429 | 85.459 | 255 | 26.40 | 7.64 |
| Na | 1 | 2.285 | 14.690 | 40.792 | 78.581 | 38 | 3.25 | 0.83 |
| Sb | 1 | 1.887 | 13.927 | 42.164 | 79.393 | 366 | 1.07 | 0.29 |

### Limits

As a test, six supercells were drawn from the harmonic phonons' own distribution of displacements, with zero-point motion. This is the rms force that the harmonic constants miss in them, as a share of the whole, at the first of 100, 300 and 600 K where it passes 40%. The test's supercell is smaller than the phonons', and has harmonic constants of its own. A large share need not shift an element's mean frequency much.

| T (K) | All atoms of S17 | B | F | Na | Sb |
| --- | --- | --- | --- | --- | --- |
| 300 | 48% | 31% | 58% | 53% | 33% |

The motion is harmonic, so the peaks are symmetric. These values have no error bar of their own. With the force constants interpolated between the supercell's own wave vectors, S17 has imaginary modes down to 0.20i THz, which are left out of any sum that meets them. At q = (−1/17, 1/17, −1/17) in the conventional cell's reciprocal axes, interpolation gives 0.20i THz, and a supercell that holds that wave vector gives 0.23 THz. So that mode is an artefact of the interpolation. In S17 48% of the rms force at 300 K isn't harmonic, so its values at that temperature and above are rough. No separate long-range electric term is added to the phonons, so the splitting of longitudinal from transverse optical modes is missing at Γ and rough near it. Neutrons are strongly absorbed by natural B, and that absorption is left out.
